# Simulated properties of K2Na2Ca10Ag3HgCl28, polymorph F2

The nominal charges in K2Na2Ca10Ag3HgCl28 are K +1, Na +1, Ca +2, Ag +1, Hg +1 and Cl -1. A structure search gave the polymorphs and their orderings their names. “The learned potential” is the interatomic potential of that search. These logs supplement a report on the compound, whose other calculations supply the inputs that aren't derived here.

F2-1, one ordering of polymorph F2, as relaxed in r²SCAN+rVV10 with no U, in fractional coordinates:
P1; a 6.399, b 7.502, c 25.527, α 95.6, β 91.2, γ 90.1
K 0.469 0.360 0.463
K 0.156 0.848 0.456
Na 0.596 0.732 0.362
Na 0.040 0.230 0.359
Ca 0.024 0.154 0.867
Ca 0.525 0.653 0.866
Ca 0.548 0.745 0.134
Ca 0.044 0.243 0.134
Ca 0.558 0.102 0.272
Ca 0.056 0.601 0.270
Ca 0.513 0.923 0.731
Ca 0.007 0.414 0.731
Ca 0.535 0.013 0.000
Ca 0.036 0.514 0.001
Ag 0.465 0.508 0.617
Ag 0.020 0.286 0.562
Ag 0.101 0.912 0.613
Hg 0.765 0.985 0.547
Cl 0.198 0.599 0.550
Cl 0.367 0.093 0.547
Cl 0.938 0.233 0.458
Cl 0.677 0.733 0.464
Cl 0.289 0.485 0.089
Cl 0.297 0.985 0.089
Cl 0.771 0.928 0.914
Cl 0.787 0.429 0.914
Cl 0.402 0.059 0.368
Cl 0.234 0.555 0.366
Cl 0.778 0.335 0.640
Cl 0.716 0.816 0.641
Cl 0.757 0.044 0.178
Cl 0.842 0.543 0.177
Cl 0.250 0.406 0.821
Cl 0.293 0.909 0.822
Cl 0.267 0.235 0.956
Cl 0.298 0.733 0.955
Cl 0.780 0.769 0.048
Cl 0.799 0.269 0.047
Cl 0.231 0.280 0.233
Cl 0.376 0.782 0.233
Cl 0.744 0.666 0.777
Cl 0.781 0.170 0.779
Cl 0.226 0.674 0.691
Cl 0.266 0.159 0.685
Cl 0.883 0.912 0.311
Cl 0.739 0.414 0.311
K has 7 Cl at 3.07–3.52 Å; Na has 5 Cl at 2.63–2.77 Å; Ca has 6 Cl at 2.69–2.78 Å; Ag has 4 or 5 Cl at 2.48–2.89 Å; Hg has 3 Cl at 2.68–2.86 Å.
By those neighbours, the K polyhedra share corners and faces with one another and form sheets; the Na polyhedra share corners with one another and form sheets; the Ca polyhedra share corners and edges with one another and form sheets; the Ag polyhedra share corners and edges with one another and form sheets; no two Hg share an anion. All the bonds between cations and anions together form a three-dimensional network.

F2-98, an ordering of polymorph F2, as relaxed in r²SCAN+rVV10 with no U, in fractional coordinates:
P1; a 6.637, b 7.409, c 24.744, α 83.3, β 89.8, γ 89.6
K 0.476 0.383 0.556
K 0.899 0.922 0.395
Na 0.504 0.450 0.376
Na 0.999 0.260 0.629
Ca 0.968 0.137 0.135
Ca 0.471 0.635 0.136
Ca 0.468 0.746 0.863
Ca 0.970 0.252 0.863
Ca 0.469 0.127 0.728
Ca 0.978 0.632 0.721
Ca 0.473 0.905 0.274
Ca 0.972 0.396 0.275
Ca 0.467 0.022 0.000
Ca 0.977 0.521 0.000
Ag 0.973 0.381 0.462
Ag 0.809 0.859 0.545
Ag 0.395 0.867 0.471
Hg 0.398 0.846 0.585
Cl 0.673 0.599 0.461
Cl 0.640 0.124 0.472
Cl 0.109 0.129 0.536
Cl 0.128 0.645 0.513
Cl 0.742 0.501 0.909
Cl 0.697 0.003 0.908
Cl 0.220 0.908 0.088
Cl 0.222 0.407 0.088
Cl 0.662 0.086 0.635
Cl 0.790 0.591 0.626
Cl 0.138 0.292 0.375
Cl 0.311 0.796 0.371
Cl 0.240 0.037 0.817
Cl 0.198 0.541 0.815
Cl 0.776 0.418 0.177
Cl 0.665 0.919 0.176
Cl 0.744 0.233 0.044
Cl 0.698 0.733 0.044
Cl 0.233 0.776 0.952
Cl 0.209 0.277 0.951
Cl 0.780 0.319 0.764
Cl 0.682 0.819 0.769
Cl 0.283 0.612 0.234
Cl 0.154 0.110 0.233
Cl 0.774 0.673 0.311
Cl 0.653 0.186 0.314
Cl 0.179 0.932 0.678
Cl 0.283 0.431 0.676
K has 6 or 7 Cl at 2.96–3.29 Å; Na has 5 Cl at 2.58–2.85 Å; Ca has 6 Cl at 2.67–2.80 Å; Ag has 4 to 6 Cl at 2.52–3.13 Å; Hg has 5 Cl at 2.86–3.30 Å.
By those neighbours, the K polyhedra share corners with one another and form chains; no two Na share an anion; the Ca polyhedra share corners and edges with one another and form sheets; the Ag polyhedra share corners and edges with one another and form sheets; no two Hg share an anion. All the bonds between cations and anions together form a three-dimensional network.

A calculation below may use another cell or other axes, or relax the structure again.

## Thermal expansion and heat capacity of polymorph F2

The phonons here are calculated in the learned interatomic potential that was used for the structure search.

A harmonic crystal doesn't expand. A real one does because its frequencies change with strain, so that straining it can lower the phonons' free energy at the cost of some elastic energy. Two routes are taken. The first expands to first order about the static structure, which gives every direction. The second finds the least of the free energy over several volumes, which also gives the bulk modulus against temperature, but it keeps the static shape of the cell at each volume. Neither includes the change of frequency that the phonons' own amplitudes bring.

Polymorph F2 is an ensemble of orderings. The values are for ordering F2-1 (P1, 46 atoms) and ordering F2-98 (P1, 46 atoms), which stand for 61% and 16% of its weight at 300 K, each for itself and for any uncalculated orderings that are assigned to it. Its values are their averages with those weights, scaled to add up to one, at every temperature, and a spread is their weighted standard deviation. Each is a periodic ordering, so disorder within a crystal isn't included.

### Ordering F2-1

The ordering (P1, 46 atoms) was taken from DFT and relaxed again in the learned potential, since phonons need a structure at rest in the forces that are used. Its volume went from 26.506 to 26.556 Å³ per atom, a change of 0.2%, and the furthest that an atom moved within the cell was 0.122 Å. The conventional cell is then a = 6.406, b = 7.497 and c = 25.582 Å, with α = 96.0°, β = 91.2° and γ = 90.1°.

The force constants come from moving each of the 46 atoms of the primitive cell by ±0.02 Å along three axes, in a supercell of 1610 atoms whose shortest repeat is 36.7 Å. On a mesh of 12×10×2 wave vectors, which avoids Γ, the frequencies reach 9.81 THz and average 4.43 THz. The lowest is 0.18 THz, so none is imaginary.

The mesh's modes are spread as follows, per atom of the crystal. Each mode is divided among the elements by their shares of its kinetic energy.

| Frequency (THz) | All | Na | Cl | K | Ca | Ag | Hg |
| --- | --- | --- | --- | --- | --- | --- | --- |
| 0.00 to 0.33 | 0.0016 | 0.0000 | 0.0007 | 0.0001 | 0.0003 | 0.0003 | 0.0002 |
| 0.33 to 0.65 | 0.0313 | 0.0002 | 0.0062 | 0.0007 | 0.0017 | 0.0188 | 0.0038 |
| 0.65 to 0.98 | 0.0754 | 0.0009 | 0.0186 | 0.0025 | 0.0044 | 0.0279 | 0.0211 |
| 0.98 to 1.31 | 0.1141 | 0.0024 | 0.0466 | 0.0031 | 0.0106 | 0.0420 | 0.0095 |
| 1.31 to 1.64 | 0.1493 | 0.0037 | 0.0913 | 0.0077 | 0.0173 | 0.0233 | 0.0059 |
| 1.64 to 1.96 | 0.1580 | 0.0034 | 0.1023 | 0.0086 | 0.0200 | 0.0191 | 0.0046 |
| 1.96 to 2.29 | 0.1534 | 0.0034 | 0.0991 | 0.0118 | 0.0218 | 0.0130 | 0.0043 |
| 2.29 to 2.62 | 0.1629 | 0.0036 | 0.1071 | 0.0104 | 0.0263 | 0.0102 | 0.0052 |
| 2.62 to 2.94 | 0.1585 | 0.0041 | 0.1099 | 0.0091 | 0.0259 | 0.0061 | 0.0034 |
| 2.94 to 3.27 | 0.1554 | 0.0049 | 0.1018 | 0.0169 | 0.0257 | 0.0045 | 0.0016 |
| 3.27 to 3.60 | 0.1252 | 0.0049 | 0.0826 | 0.0117 | 0.0217 | 0.0034 | 0.0008 |
| 3.60 to 3.92 | 0.1159 | 0.0038 | 0.0781 | 0.0126 | 0.0179 | 0.0029 | 0.0007 |
| 3.92 to 4.25 | 0.1042 | 0.0039 | 0.0690 | 0.0113 | 0.0158 | 0.0035 | 0.0006 |
| 4.25 to 4.58 | 0.0889 | 0.0042 | 0.0615 | 0.0067 | 0.0131 | 0.0029 | 0.0005 |
| 4.58 to 4.91 | 0.1275 | 0.0059 | 0.0934 | 0.0097 | 0.0144 | 0.0034 | 0.0007 |
| 4.91 to 5.23 | 0.1476 | 0.0086 | 0.1166 | 0.0048 | 0.0136 | 0.0032 | 0.0008 |
| 5.23 to 5.56 | 0.1111 | 0.0093 | 0.0836 | 0.0010 | 0.0152 | 0.0016 | 0.0004 |
| 5.56 to 5.89 | 0.0958 | 0.0126 | 0.0676 | 0.0005 | 0.0135 | 0.0011 | 0.0005 |
| 5.89 to 6.21 | 0.0960 | 0.0125 | 0.0658 | 0.0004 | 0.0157 | 0.0011 | 0.0004 |
| 6.21 to 6.54 | 0.0803 | 0.0037 | 0.0569 | 0.0001 | 0.0184 | 0.0010 | 0.0001 |
| 6.54 to 6.87 | 0.1201 | 0.0143 | 0.0586 | 0.0002 | 0.0437 | 0.0033 | 0.0001 |
| 6.87 to 7.20 | 0.1361 | 0.0111 | 0.0601 | 0.0001 | 0.0637 | 0.0011 | 0.0000 |
| 7.20 to 7.52 | 0.1447 | 0.0031 | 0.0688 | 0.0001 | 0.0717 | 0.0010 | 0.0000 |
| 7.52 to 7.85 | 0.1330 | 0.0026 | 0.0698 | 0.0001 | 0.0597 | 0.0008 | 0.0000 |
| 7.85 to 8.18 | 0.0880 | 0.0010 | 0.0479 | 0.0001 | 0.0390 | 0.0001 | 0.0000 |
| 8.18 to 8.50 | 0.0514 | 0.0008 | 0.0271 | 0.0000 | 0.0234 | 0.0001 | 0.0000 |
| 8.50 to 8.83 | 0.0373 | 0.0008 | 0.0180 | 0.0000 | 0.0185 | 0.0000 | 0.0000 |
| 8.83 to 9.16 | 0.0208 | 0.0003 | 0.0097 | 0.0000 | 0.0107 | 0.0000 | 0.0000 |
| 9.16 to 9.48 | 0.0105 | 0.0001 | 0.0047 | 0.0000 | 0.0057 | 0.0000 | 0.0000 |
| 9.48 to 9.81 | 0.0054 | 0.0000 | 0.0024 | 0.0000 | 0.0030 | 0.0000 | 0.0000 |

#### Heat capacity and entropy

With x = hν/kT, a mode adds k·x²eˣ/(eˣ − 1)² to the heat capacity, k[x/(eˣ − 1) − ln(1 − e⁻ˣ)] to the entropy, and hν/2 + kT ln(1 − e⁻ˣ) to the free energy. These are averaged over the mesh, and given per atom. The mean square frequency is 24.92 THz², which corresponds to a Debye temperature of (h/k)·√(5⟨ν²⟩/3) = 309 K.

| T (K) | Free energy (meV) | Energy (meV) | Entropy (k) | Cv (k) | Cv (J/(g K)) |
| --- | --- | --- | --- | --- | --- |
| 0 | 27.47 | 27.47 | 0.0000 | 0.0000 | 0.0000 |
| 30 | 27.21 | 28.02 | 0.3124 | 0.5881 | 0.1102 |
| 40 | 26.85 | 28.64 | 0.5200 | 0.8664 | 0.1623 |
| 50 | 26.31 | 29.50 | 0.7417 | 1.1264 | 0.2110 |
| 75 | 24.10 | 32.55 | 1.3067 | 1.6699 | 0.3128 |
| 100 | 20.70 | 36.58 | 1.8430 | 2.0526 | 0.3845 |
| 125 | 16.20 | 41.30 | 2.3305 | 2.3087 | 0.4325 |
| 150 | 10.70 | 46.47 | 2.7676 | 2.4805 | 0.4647 |
| 200 | −2.89 | 57.64 | 3.5121 | 2.6819 | 0.5024 |
| 250 | −19.38 | 69.45 | 4.1231 | 2.7878 | 0.5222 |
| 300 | −38.28 | 81.60 | 4.6373 | 2.8491 | 0.5337 |
| 350 | −59.24 | 93.97 | 5.0796 | 2.8876 | 0.5409 |
| 400 | −81.97 | 106.47 | 5.4669 | 2.9131 | 0.5457 |
| 450 | −106.29 | 119.06 | 5.8111 | 2.9309 | 0.5490 |
| 500 | −132.00 | 131.72 | 6.1206 | 2.9438 | 0.5514 |
| 600 | −187.13 | 157.16 | 6.6590 | 2.9607 | 0.5546 |
| 700 | −246.53 | 182.72 | 7.1162 | 2.9710 | 0.5565 |
| 800 | −309.61 | 208.36 | 7.5134 | 2.9778 | 0.5578 |
| 900 | −375.89 | 234.04 | 7.8644 | 2.9824 | 0.5587 |
| 1000 | −445.04 | 259.75 | 8.1788 | 2.9857 | 0.5593 |

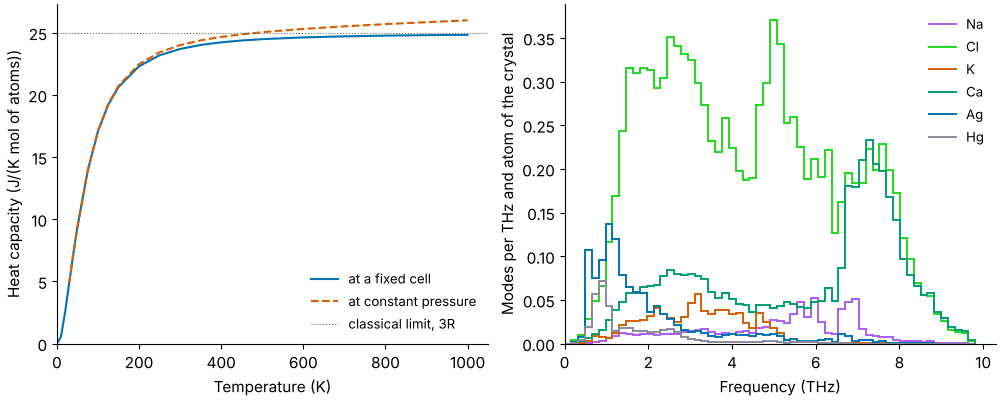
The lattice's heat capacity in ordering F2-1 (left), and the density of the phonons from which it comes, divided among the elements by their shares of each mode's kinetic energy (right).

#### Stiffness

The cell was strained by ±0.6% in each of the six Voigt directions, with shears as engineering strains, and its atoms were relaxed each time. x, y and z are the Cartesian axes in which the conventional cell's unit vectors are a = (1.000, 0.000, 0.000), b = (−0.002, 1.000, 0.000), c = (−0.020, −0.105, 0.994). Stresses are in GPa, and positive in tension.

| Strain | xx | yy | zz | yz | xz | xy | Energy (meV/atom) | Largest shift (Å) |
| --- | --- | --- | --- | --- | --- | --- | --- | --- |
| +xx | 0.230 | 0.152 | 0.144 | 0.005 | 0.003 | −0.002 | 0.117 | 0.021 |
| −xx | −0.234 | −0.158 | −0.150 | −0.003 | −0.003 | 0.002 | 0.118 | 0.022 |
| +yy | 0.152 | 0.254 | 0.123 | 0.009 | 0.004 | 0.001 | 0.129 | 0.033 |
| −yy | −0.157 | −0.258 | −0.126 | −0.008 | −0.004 | −0.002 | 0.131 | 0.039 |
| +zz | 0.144 | 0.122 | 0.253 | 0.012 | −0.005 | 0.004 | 0.129 | 0.028 |
| −zz | −0.148 | −0.126 | −0.253 | −0.015 | 0.004 | −0.004 | 0.127 | 0.029 |
| +yz | 0.003 | 0.009 | 0.011 | 0.033 | 0.001 | −0.002 | 0.016 | 0.045 |
| −yz | −0.005 | −0.008 | −0.012 | −0.032 | −0.002 | 0.002 | 0.018 | 0.048 |
| +xz | 0.003 | 0.004 | −0.006 | 0.002 | 0.072 | 0.004 | 0.036 | 0.016 |
| −xz | −0.003 | −0.004 | 0.006 | −0.001 | −0.072 | −0.004 | 0.039 | 0.015 |
| +xy | −0.002 | 0.001 | 0.004 | −0.001 | 0.004 | 0.098 | 0.051 | 0.012 |
| −xy | 0.002 | −0.002 | −0.005 | 0.002 | −0.004 | −0.098 | 0.051 | 0.013 |

Each column of the stiffness is the difference between two such stresses over 0.012. So C₁₁ = (0.230 − (−0.234))/0.012 = 38.6 GPa. Making the matrix symmetric and giving it the relaxed structure's symmetry changes no entry by more than 0.2 GPa.

| C (GPa) | xx | yy | zz | yz | xz | xy |
| --- | --- | --- | --- | --- | --- | --- |
| xx | 38.6 | 25.8 | 24.4 | 0.6 | 0.5 | −0.3 |
| yy | 25.8 | 42.7 | 20.7 | 1.5 | 0.7 | 0.3 |
| zz | 24.4 | 20.7 | 42.1 | 2.1 | −0.9 | 0.7 |
| yz | 0.6 | 1.5 | 2.1 | 5.4 | 0.3 | −0.3 |
| xz | 0.5 | 0.7 | −0.9 | 0.3 | 12.0 | 0.7 |
| xy | −0.3 | 0.3 | 0.7 | −0.3 | 0.7 | 16.3 |

Its least eigenvalue is 5.1 GPa, so it resists every strain. Its inverse is the compliance S, and one over the sum of S's upper left nine entries is the static bulk modulus under even pressure, 29.1 GPa.

#### Grüneisen parameters

The force constants were calculated again in each of the twelve strained cells. A mode with eigenvector e and angular frequency ω then has γᵢ = −⟨e|∂D/∂εᵢ|e⟩/(2ω²) = −∂ln ω/∂εᵢ, where D is the dynamical matrix, and its volume parameter is the mean of γ along x, y and z. The optical modes at Γ are these. Modes within 0.005 THz share their mean. No separate long-range electric term is added to the phonons, so the splitting of longitudinal from transverse optical modes is missing at Γ and rough near it.

| Mode | THz | Mostly | γ xx | γ yy | γ zz | γ volume |
| --- | --- | --- | --- | --- | --- | --- |
| 4 | 0.55 | Cl 51% | 1.64 | −1.69 | −1.16 | −0.40 |
| 5 | 0.57 | Ag 49% | −1.29 | −5.05 | −1.51 | −2.62 |
| 6 | 0.66 | Ag 34% | 1.00 | −0.69 | −0.94 | −0.21 |
| 7 | 0.81 | Cl 58% | 0.39 | 0.03 | −0.47 | −0.02 |
| 8 | 0.88 | Cl 43% | −1.18 | −4.16 | −1.34 | −2.23 |
| 9 | 0.99 | Cl 82% | −6.76 | −9.81 | −4.44 | −7.00 |
| 10 | 1.04 | Ag 35% | −1.94 | −1.81 | −2.63 | −2.13 |
| 11 | 1.11 | Ag 58% | 0.09 | 0.27 | −0.40 | −0.01 |
| 12 | 1.15 | Cl 48% | 0.06 | −1.03 | −0.80 | −0.59 |
| 13 | 1.23 | Cl 36% | 0.49 | 0.66 | 0.94 | 0.69 |
| 14 | 1.31 | Ag 44% | 0.66 | 0.65 | 1.12 | 0.81 |
| 15 | 1.33 | Cl 44% | 0.40 | 1.32 | 0.09 | 0.60 |
| 16 | 1.40 | Cl 50% | 0.66 | −0.34 | −0.44 | −0.04 |
| 17 | 1.45 | Cl 67% | 0.68 | −1.19 | −0.42 | −0.31 |
| 18 | 1.49 | Cl 71% | −0.79 | −2.84 | −1.14 | −1.59 |
| 19 | 1.57 | Cl 68% | 1.71 | −0.13 | 0.60 | 0.73 |
| 20 | 1.64 | Cl 73% | 1.40 | −0.43 | −0.31 | 0.22 |
| 21 | 1.67 | Cl 54% | 1.12 | 0.17 | 0.21 | 0.50 |
| 22 | 1.76 | Cl 74% | 1.91 | 0.18 | 0.50 | 0.86 |
| 23 | 1.80 | Cl 45% | 1.12 | 1.39 | 1.59 | 1.36 |
| 24 | 1.85 | Cl 48% | 0.84 | 1.38 | 0.64 | 0.95 |
| 25 | 1.90 | Cl 77% | 0.60 | 1.26 | 1.50 | 1.12 |
| 26 | 1.99 | Cl 61% | 0.85 | −0.40 | −0.27 | 0.06 |
| 27 | 2.02 | Cl 56% | 0.28 | 0.59 | 0.50 | 0.46 |
| 28 | 2.11 | Cl 67% | 1.30 | −0.60 | 0.24 | 0.31 |
| 29 | 2.13 | Cl 63% | −0.43 | 0.44 | 0.50 | 0.17 |
| 30 | 2.17 | Cl 54% | 0.49 | 0.93 | 0.45 | 0.62 |
| 31 | 2.30 | Cl 61% | 1.31 | 0.63 | 1.39 | 1.11 |
| 32 | 2.34 | Cl 52% | 1.21 | 0.37 | 1.02 | 0.87 |
| 33 | 2.37 | Cl 67% | 0.62 | 0.62 | 0.34 | 0.53 |
| 34 | 2.40 | Cl 66% | 0.88 | 0.49 | 0.83 | 0.73 |
| 35 | 2.45 | Cl 69% | 1.91 | 0.74 | 0.48 | 1.04 |
| 36 | 2.51 | Cl 64% | 0.37 | 0.10 | −0.11 | 0.12 |
| 37 | 2.55 | Cl 51% | 0.76 | 0.67 | 0.67 | 0.70 |
| 38 | 2.63 | Cl 76% | 0.61 | 0.17 | 0.24 | 0.34 |
| 39 | 2.66 | Cl 73% | 0.35 | −1.16 | −0.19 | −0.33 |
| 40 | 2.68 | Cl 73% | 0.39 | 1.03 | 0.28 | 0.57 |
| 41 | 2.76 | Cl 71% | 0.58 | 0.18 | 0.25 | 0.34 |
| 42 | 2.78 | Cl 73% | 0.07 | 0.12 | 0.09 | 0.09 |
| 43 | 2.81 | Cl 68% | 0.48 | 0.38 | 0.39 | 0.42 |
| 44 | 2.82 | Cl 65% | 0.42 | −0.45 | 0.33 | 0.10 |
| 45 | 2.86 | Cl 65% | 1.38 | 0.72 | 1.25 | 1.12 |
| 46 | 2.88 | Cl 70% | 0.71 | 0.39 | 0.61 | 0.57 |
| 47 | 2.93 | Cl 72% | 0.34 | 0.89 | 0.40 | 0.54 |
| 48 | 2.95 | Cl 68% | −0.11 | 1.44 | −0.06 | 0.42 |
| 49 | 3.00 | Cl 60% | 0.75 | 1.52 | 0.80 | 1.03 |
| 50 | 3.06 | Cl 69% | 0.83 | 0.78 | 0.87 | 0.83 |
| 51 | 3.09 | Cl 67% | 0.90 | 0.45 | 0.97 | 0.78 |
| 52 | 3.10 | Cl 55% | 0.47 | 1.07 | 0.92 | 0.82 |
| 53 | 3.15 | Cl 56% | 0.54 | 0.87 | 1.20 | 0.87 |
| 54 | 3.22 | Cl 66% | 0.71 | 0.76 | 0.95 | 0.81 |
| 55 | 3.28 | Cl 56% | 0.56 | 0.24 | 0.91 | 0.57 |
| 56 | 3.32 | Cl 70% | 0.19 | 0.12 | 0.32 | 0.21 |
| 57 | 3.35 | Cl 51% | 0.79 | 0.75 | 1.17 | 0.90 |
| 58 | 3.40 | Cl 60% | 0.57 | 1.17 | 0.28 | 0.67 |
| 59 | 3.44 | Cl 56% | 0.96 | 1.11 | 1.45 | 1.17 |
| 60 | 3.46 | Cl 70% | 0.64 | 0.92 | 0.41 | 0.66 |
| 61 | 3.58 | Cl 69% | 0.76 | 0.76 | 1.06 | 0.86 |
| 62 | 3.60 | Cl 83% | 0.87 | 1.36 | 1.02 | 1.09 |
| 63 | 3.70 | Cl 69% | 1.29 | 1.47 | 1.24 | 1.33 |
| 64 | 3.71 | Cl 65% | 1.63 | 1.15 | 2.21 | 1.66 |
| 65 | 3.77 | Cl 68% | 1.30 | 1.34 | 2.15 | 1.60 |
| 66 | 3.84 | Cl 67% | 1.07 | 1.43 | 1.36 | 1.29 |
| 67 | 3.92 | Cl 73% | 1.28 | 1.38 | 1.89 | 1.52 |
| 68 | 3.98 | Cl 70% | 1.53 | 1.89 | 2.44 | 1.96 |
| 69 | 4.02 | Cl 50% | 0.71 | 1.43 | 1.70 | 1.28 |
| 70 | 4.15 | Cl 74% | 1.52 | 1.86 | 2.48 | 1.95 |
| 71 | 4.21 | Cl 73% | 1.37 | 1.80 | 2.16 | 1.78 |
| 72 | 4.27 | Cl 65% | 0.96 | 1.47 | 1.87 | 1.43 |
| 73 | 4.39 | Cl 69% | 1.22 | 1.08 | 1.52 | 1.27 |
| 74 | 4.60 | Cl 64% | 1.53 | 1.36 | 1.99 | 1.63 |
| 75 | 4.67 | Cl 81% | 1.02 | 0.84 | 1.30 | 1.05 |
| 76 | 4.72 | Cl 70% | 1.69 | 1.58 | 1.85 | 1.71 |
| 77 | 4.73 | Cl 82% | 1.15 | 1.21 | 1.64 | 1.33 |
| 78 | 4.80 | Cl 87% | 1.12 | 0.93 | 1.28 | 1.11 |
| 79 | 4.86 | Cl 83% | 1.25 | 1.44 | 1.77 | 1.49 |
| 80 | 4.95 | Cl 89% | 1.47 | 1.67 | 1.96 | 1.70 |
| 81 | 4.99 | Cl 70% | 1.42 | 1.89 | 1.84 | 1.72 |
| 82 | 5.05 | Cl 92% | 1.09 | 1.11 | 1.61 | 1.27 |
| 83 | 5.08 | Cl 77% | 1.43 | 1.36 | 1.81 | 1.53 |
| 84 | 5.13 | Cl 86% | 1.41 | 1.42 | 1.65 | 1.49 |
| 85 | 5.19 | Cl 82% | 1.58 | 1.94 | 1.82 | 1.78 |
| 86 | 5.26 | Cl 64% | 1.35 | 2.96 | 2.46 | 2.26 |
| 87 | 5.36 | Cl 74% | 1.32 | 1.93 | 1.90 | 1.72 |
| 88 | 5.40 | Cl 85% | 1.70 | 1.42 | 1.28 | 1.46 |
| 89 | 5.47 | Cl 74% | 1.55 | 1.71 | 1.43 | 1.56 |
| 90 | 5.52 | Cl 60% | 1.92 | 2.07 | 2.03 | 2.01 |
| 91 | 5.56 | Cl 84% | 1.73 | 1.68 | 1.20 | 1.54 |
| 92 | 5.72 | Cl 71% | 1.47 | 1.94 | 1.27 | 1.56 |
| 93 | 5.74 | Cl 91% | 1.86 | 1.85 | 1.28 | 1.66 |
| 94 | 5.85 | Cl 84% | 1.74 | 1.55 | 1.04 | 1.44 |
| 95 | 5.94 | Cl 75% | 1.27 | 1.21 | 1.18 | 1.22 |
| 96 | 5.95 | Cl 77% | 1.83 | 2.17 | 1.28 | 1.76 |
| 97 | 6.08 | Cl 65% | 1.60 | 2.05 | 2.00 | 1.88 |
| 98 | 6.14 | Cl 85% | 1.00 | 0.94 | 1.33 | 1.09 |
| 99 | 6.30 | Cl 64% | 1.48 | 1.41 | 1.34 | 1.41 |
| 100 | 6.40 | Cl 65% | 1.17 | 1.08 | 1.26 | 1.17 |
| 101 | 6.48 | Cl 65% | 1.38 | 1.35 | 1.17 | 1.30 |
| 102 | 6.51 | Cl 57% | 1.38 | 1.23 | 1.26 | 1.29 |
| 103 | 6.61 | Cl 49% | 1.52 | 1.39 | 1.29 | 1.40 |
| 104 | 6.63 | Cl 54% | 1.32 | 1.05 | 1.68 | 1.35 |
| 105 | 6.68 | Cl 59% | 1.36 | 1.24 | 1.27 | 1.29 |
| 106 | 6.74 | Cl 54% | 1.46 | 1.24 | 1.31 | 1.33 |
| 107 | 6.77 | Ca 40% | 1.42 | 1.35 | 1.73 | 1.50 |
| 108 | 6.85 | Ca 47% | 1.45 | 1.21 | 1.37 | 1.34 |
| 109 | 6.86 | Ca 51% | 1.39 | 1.25 | 1.35 | 1.33 |
| 110 | 6.91 | Ca 51% | 1.55 | 1.27 | 1.35 | 1.39 |
| 111 | 6.93 | Cl 51% | 1.56 | 1.30 | 1.56 | 1.48 |
| 112 | 7.00 | Cl 50% | 1.23 | 0.87 | 0.73 | 0.94 |
| 113 | 7.02 | Ca 66% | 1.42 | 0.99 | 1.31 | 1.24 |
| 114 | 7.08 | Ca 51% | 1.37 | 1.24 | 1.91 | 1.51 |
| 115 | 7.17 | Ca 55% | 1.46 | 1.64 | 1.56 | 1.55 |
| 116 | 7.22 | Cl 49% | 1.07 | 0.96 | 1.60 | 1.21 |
| 117 | 7.25 | Ca 71% | 0.83 | 1.07 | 1.39 | 1.10 |
| 118 | 7.29 | Cl 50% | 1.48 | 1.08 | 1.52 | 1.36 |
| 119 | 7.32 | Cl 58% | 1.38 | 1.66 | 1.63 | 1.56 |
| 120 | 7.39 | Cl 55% | 1.30 | 1.21 | 1.63 | 1.38 |
| 121 | 7.46 | Cl 59% | 1.61 | 1.67 | 1.51 | 1.60 |
| 122 | 7.51 | Cl 60% | 1.43 | 1.48 | 1.64 | 1.52 |
| 123 | 7.57 | Cl 58% | 1.75 | 1.57 | 1.52 | 1.61 |
| 124 | 7.59 | Ca 61% | 1.24 | 0.98 | 1.65 | 1.29 |
| 125 | 7.66 | Cl 58% | 1.85 | 1.68 | 1.54 | 1.69 |
| 126 | 7.68 | Cl 62% | 1.76 | 1.59 | 1.38 | 1.57 |
| 127 | 7.74 | Cl 55% | 1.46 | 2.20 | 1.04 | 1.57 |
| 128 | 7.83 | Cl 63% | 1.76 | 1.58 | 1.15 | 1.50 |
| 129 | 7.83 | Cl 51% | 1.59 | 1.52 | 1.18 | 1.43 |
| 130 | 7.89 | Cl 67% | 1.59 | 1.60 | 1.19 | 1.46 |
| 131 | 7.92 | Ca 56% | 1.62 | 1.55 | 0.82 | 1.33 |
| 132 | 7.97 | Cl 63% | 1.69 | 1.88 | 1.19 | 1.59 |
| 133 | 8.15 | Cl 60% | 1.61 | 1.97 | 1.04 | 1.54 |
| 134 | 8.18 | Cl 65% | 1.97 | 1.98 | 1.24 | 1.73 |
| 135 | 8.41 | Ca 55% | 1.24 | 1.18 | 0.96 | 1.13 |
| 136 | 8.61 | Ca 64% | 1.19 | 1.01 | 0.91 | 1.04 |
| 137 | 9.08 | Ca 61% | 1.11 | 0.89 | 0.64 | 0.88 |
| 138 | 9.59 | Ca 60% | 1.13 | 0.76 | 1.04 | 0.98 |

Over the whole mesh, with the branches numbered by frequency at each wave vector:

| Branch | Range (THz) | Mean γ | Its standard deviation | Heat capacity at 300 K (k) | Mostly |
| --- | --- | --- | --- | --- | --- |
| 1 | 0.18 to 0.61 | −3.31 | 1.15 | 0.999 | Ag 70% |
| 2 | 0.27 to 0.83 | −1.08 | 0.90 | 0.999 | Ag 41% |
| 3 | 0.42 to 0.87 | −0.94 | 0.68 | 0.999 | Ag 36% |
| 4 | 0.51 to 0.93 | −0.67 | 0.65 | 0.999 | Ag 39% |
| 5 | 0.60 to 1.04 | −0.42 | 0.59 | 0.998 | Ag 39% |
| 6 | 0.69 to 1.14 | −0.41 | 0.69 | 0.998 | Ag 48% |
| 7 | 0.82 to 1.23 | −0.24 | 0.76 | 0.997 | Ag 44% |
| 8 | 0.91 to 1.33 | −0.84 | 0.97 | 0.997 | Cl 43% |
| 9 | 0.99 to 1.39 | −1.64 | 1.24 | 0.997 | Cl 56% |
| 10 | 1.02 to 1.45 | −1.39 | 1.00 | 0.997 | Cl 57% |
| 11 | 1.09 to 1.50 | −0.76 | 0.68 | 0.996 | Cl 54% |
| 12 | 1.12 to 1.53 | −0.53 | 0.58 | 0.996 | Cl 54% |
| 13 | 1.19 to 1.57 | −0.38 | 0.37 | 0.996 | Cl 57% |
| 14 | 1.26 to 1.59 | −0.30 | 0.40 | 0.995 | Cl 57% |
| 15 | 1.35 to 1.65 | −0.33 | 0.35 | 0.995 | Cl 61% |
| 16 | 1.39 to 1.69 | −0.32 | 0.40 | 0.995 | Cl 65% |
| 17 | 1.44 to 1.72 | −0.23 | 0.38 | 0.995 | Cl 66% |
| 18 | 1.49 to 1.76 | −0.11 | 0.36 | 0.994 | Cl 66% |
| 19 | 1.54 to 1.81 | 0.14 | 0.29 | 0.994 | Cl 66% |
| 20 | 1.61 to 1.84 | 0.20 | 0.25 | 0.994 | Cl 67% |
| 21 | 1.66 to 1.88 | 0.34 | 0.29 | 0.993 | Cl 65% |
| 22 | 1.72 to 1.93 | 0.44 | 0.37 | 0.993 | Cl 66% |
| 23 | 1.74 to 2.01 | 0.51 | 0.29 | 0.993 | Cl 65% |
| 24 | 1.82 to 2.03 | 0.46 | 0.33 | 0.992 | Cl 66% |
| 25 | 1.85 to 2.10 | 0.51 | 0.36 | 0.992 | Cl 66% |
| 26 | 1.92 to 2.14 | 0.44 | 0.32 | 0.991 | Cl 66% |
| 27 | 1.98 to 2.19 | 0.51 | 0.24 | 0.991 | Cl 66% |
| 28 | 2.01 to 2.23 | 0.49 | 0.24 | 0.991 | Cl 64% |
| 29 | 2.07 to 2.26 | 0.53 | 0.29 | 0.990 | Cl 63% |
| 30 | 2.12 to 2.29 | 0.61 | 0.25 | 0.990 | Cl 61% |
| 31 | 2.19 to 2.35 | 0.68 | 0.27 | 0.989 | Cl 63% |
| 32 | 2.23 to 2.37 | 0.63 | 0.31 | 0.989 | Cl 63% |
| 33 | 2.26 to 2.42 | 0.69 | 0.28 | 0.988 | Cl 63% |
| 34 | 2.31 to 2.46 | 0.63 | 0.26 | 0.988 | Cl 64% |
| 35 | 2.34 to 2.49 | 0.58 | 0.27 | 0.987 | Cl 65% |
| 36 | 2.36 to 2.54 | 0.49 | 0.22 | 0.987 | Cl 66% |
| 37 | 2.40 to 2.58 | 0.54 | 0.25 | 0.987 | Cl 68% |
| 38 | 2.43 to 2.62 | 0.55 | 0.20 | 0.986 | Cl 68% |
| 39 | 2.46 to 2.67 | 0.52 | 0.21 | 0.986 | Cl 70% |
| 40 | 2.51 to 2.71 | 0.52 | 0.21 | 0.985 | Cl 69% |
| 41 | 2.54 to 2.76 | 0.58 | 0.21 | 0.985 | Cl 68% |
| 42 | 2.62 to 2.79 | 0.55 | 0.18 | 0.984 | Cl 69% |
| 43 | 2.68 to 2.84 | 0.60 | 0.21 | 0.984 | Cl 70% |
| 44 | 2.69 to 2.89 | 0.69 | 0.21 | 0.983 | Cl 70% |
| 45 | 2.74 to 2.93 | 0.72 | 0.23 | 0.983 | Cl 70% |
| 46 | 2.77 to 2.99 | 0.84 | 0.30 | 0.982 | Cl 67% |
| 47 | 2.84 to 3.03 | 0.84 | 0.28 | 0.982 | Cl 69% |
| 48 | 2.90 to 3.07 | 0.89 | 0.26 | 0.981 | Cl 67% |
| 49 | 2.94 to 3.13 | 0.96 | 0.26 | 0.980 | Cl 67% |
| 50 | 2.98 to 3.16 | 1.03 | 0.29 | 0.980 | Cl 66% |
| 51 | 3.02 to 3.23 | 1.08 | 0.25 | 0.979 | Cl 64% |
| 52 | 3.06 to 3.28 | 1.07 | 0.27 | 0.979 | Cl 63% |
| 53 | 3.10 to 3.37 | 1.06 | 0.24 | 0.978 | Cl 63% |
| 54 | 3.16 to 3.44 | 1.00 | 0.26 | 0.977 | Cl 65% |
| 55 | 3.21 to 3.48 | 0.98 | 0.25 | 0.977 | Cl 64% |
| 56 | 3.24 to 3.53 | 0.99 | 0.26 | 0.976 | Cl 66% |
| 57 | 3.30 to 3.62 | 1.07 | 0.25 | 0.975 | Cl 66% |
| 58 | 3.35 to 3.67 | 1.10 | 0.22 | 0.974 | Cl 67% |
| 59 | 3.43 to 3.75 | 1.25 | 0.26 | 0.973 | Cl 67% |
| 60 | 3.46 to 3.78 | 1.31 | 0.26 | 0.972 | Cl 67% |
| 61 | 3.55 to 3.86 | 1.39 | 0.24 | 0.972 | Cl 68% |
| 62 | 3.59 to 3.90 | 1.47 | 0.34 | 0.970 | Cl 66% |
| 63 | 3.65 to 3.97 | 1.40 | 0.24 | 0.970 | Cl 68% |
| 64 | 3.73 to 4.02 | 1.47 | 0.29 | 0.969 | Cl 68% |
| 65 | 3.77 to 4.07 | 1.40 | 0.25 | 0.968 | Cl 68% |
| 66 | 3.85 to 4.14 | 1.43 | 0.22 | 0.967 | Cl 68% |
| 67 | 3.89 to 4.21 | 1.38 | 0.23 | 0.966 | Cl 67% |
| 68 | 4.01 to 4.27 | 1.42 | 0.23 | 0.964 | Cl 65% |
| 69 | 4.05 to 4.34 | 1.41 | 0.20 | 0.963 | Cl 63% |
| 70 | 4.13 to 4.40 | 1.31 | 0.19 | 0.962 | Cl 68% |
| 71 | 4.22 to 4.45 | 1.34 | 0.19 | 0.961 | Cl 68% |
| 72 | 4.28 to 4.51 | 1.31 | 0.16 | 0.959 | Cl 69% |
| 73 | 4.37 to 4.59 | 1.29 | 0.18 | 0.958 | Cl 73% |
| 74 | 4.54 to 4.63 | 1.30 | 0.19 | 0.956 | Cl 71% |
| 75 | 4.59 to 4.69 | 1.35 | 0.19 | 0.955 | Cl 72% |
| 76 | 4.65 to 4.75 | 1.38 | 0.17 | 0.954 | Cl 72% |
| 77 | 4.70 to 4.80 | 1.47 | 0.19 | 0.953 | Cl 73% |
| 78 | 4.76 to 4.88 | 1.39 | 0.16 | 0.952 | Cl 75% |
| 79 | 4.81 to 4.93 | 1.39 | 0.14 | 0.951 | Cl 77% |
| 80 | 4.84 to 4.98 | 1.40 | 0.13 | 0.950 | Cl 78% |
| 81 | 4.89 to 5.02 | 1.49 | 0.17 | 0.949 | Cl 78% |
| 82 | 4.96 to 5.07 | 1.50 | 0.15 | 0.948 | Cl 79% |
| 83 | 5.01 to 5.10 | 1.52 | 0.16 | 0.947 | Cl 79% |
| 84 | 5.03 to 5.15 | 1.57 | 0.21 | 0.946 | Cl 79% |
| 85 | 5.07 to 5.21 | 1.45 | 0.18 | 0.945 | Cl 80% |
| 86 | 5.12 to 5.27 | 1.46 | 0.18 | 0.944 | Cl 80% |
| 87 | 5.16 to 5.39 | 1.44 | 0.17 | 0.943 | Cl 77% |
| 88 | 5.20 to 5.44 | 1.40 | 0.20 | 0.941 | Cl 76% |
| 89 | 5.26 to 5.52 | 1.46 | 0.21 | 0.940 | Cl 73% |
| 90 | 5.30 to 5.60 | 1.46 | 0.18 | 0.939 | Cl 74% |
| 91 | 5.38 to 5.67 | 1.54 | 0.16 | 0.937 | Cl 74% |
| 92 | 5.44 to 5.80 | 1.61 | 0.20 | 0.936 | Cl 71% |
| 93 | 5.48 to 5.86 | 1.55 | 0.24 | 0.934 | Cl 71% |
| 94 | 5.53 to 5.92 | 1.50 | 0.21 | 0.933 | Cl 71% |
| 95 | 5.60 to 5.99 | 1.45 | 0.19 | 0.931 | Cl 70% |
| 96 | 5.65 to 6.02 | 1.58 | 0.25 | 0.929 | Cl 68% |
| 97 | 5.74 to 6.11 | 1.49 | 0.21 | 0.928 | Cl 68% |
| 98 | 5.84 to 6.23 | 1.54 | 0.24 | 0.926 | Cl 67% |
| 99 | 5.93 to 6.28 | 1.51 | 0.30 | 0.924 | Cl 67% |
| 100 | 6.01 to 6.36 | 1.28 | 0.15 | 0.922 | Cl 71% |
| 101 | 6.07 to 6.44 | 1.28 | 0.12 | 0.921 | Cl 70% |
| 102 | 6.18 to 6.54 | 1.22 | 0.09 | 0.919 | Cl 72% |
| 103 | 6.24 to 6.59 | 1.21 | 0.11 | 0.917 | Cl 70% |
| 104 | 6.28 to 6.67 | 1.23 | 0.08 | 0.915 | Cl 68% |
| 105 | 6.59 to 6.70 | 1.22 | 0.06 | 0.911 | Cl 55% |
| 106 | 6.64 to 6.74 | 1.25 | 0.05 | 0.910 | Cl 50% |
| 107 | 6.69 to 6.79 | 1.27 | 0.07 | 0.909 | Cl 46% |
| 108 | 6.74 to 6.85 | 1.29 | 0.06 | 0.907 | Cl 45% |
| 109 | 6.80 to 6.89 | 1.33 | 0.06 | 0.906 | Cl 45% |
| 110 | 6.83 to 6.98 | 1.34 | 0.05 | 0.905 | Ca 43% |
| 111 | 6.90 to 7.05 | 1.37 | 0.06 | 0.903 | Cl 43% |
| 112 | 6.94 to 7.10 | 1.43 | 0.08 | 0.902 | Ca 46% |
| 113 | 6.98 to 7.12 | 1.45 | 0.07 | 0.901 | Ca 50% |
| 114 | 7.05 to 7.17 | 1.44 | 0.07 | 0.899 | Ca 51% |
| 115 | 7.07 to 7.20 | 1.44 | 0.09 | 0.898 | Ca 51% |
| 116 | 7.11 to 7.26 | 1.49 | 0.09 | 0.896 | Ca 50% |
| 117 | 7.18 to 7.30 | 1.49 | 0.10 | 0.895 | Ca 49% |
| 118 | 7.23 to 7.35 | 1.51 | 0.09 | 0.894 | Ca 50% |
| 119 | 7.30 to 7.41 | 1.56 | 0.10 | 0.892 | Ca 50% |
| 120 | 7.34 to 7.44 | 1.55 | 0.09 | 0.892 | Ca 50% |
| 121 | 7.36 to 7.50 | 1.50 | 0.07 | 0.890 | Ca 49% |
| 122 | 7.44 to 7.55 | 1.49 | 0.07 | 0.888 | Cl 49% |
| 123 | 7.48 to 7.63 | 1.50 | 0.08 | 0.887 | Cl 51% |
| 124 | 7.53 to 7.68 | 1.53 | 0.07 | 0.885 | Cl 51% |
| 125 | 7.56 to 7.72 | 1.55 | 0.07 | 0.884 | Cl 53% |
| 126 | 7.62 to 7.77 | 1.54 | 0.08 | 0.883 | Cl 54% |
| 127 | 7.68 to 7.79 | 1.54 | 0.08 | 0.881 | Cl 53% |
| 128 | 7.72 to 7.88 | 1.53 | 0.08 | 0.880 | Cl 52% |
| 129 | 7.79 to 7.94 | 1.48 | 0.07 | 0.878 | Cl 55% |
| 130 | 7.86 to 8.04 | 1.43 | 0.07 | 0.876 | Cl 54% |
| 131 | 7.91 to 8.22 | 1.43 | 0.08 | 0.873 | Cl 54% |
| 132 | 7.95 to 8.40 | 1.35 | 0.09 | 0.871 | Cl 53% |
| 133 | 8.00 to 8.57 | 1.30 | 0.12 | 0.867 | Cl 54% |
| 134 | 8.04 to 8.72 | 1.24 | 0.12 | 0.863 | Cl 53% |
| 135 | 8.11 to 8.81 | 1.18 | 0.07 | 0.859 | Cl 51% |
| 136 | 8.13 to 8.93 | 1.15 | 0.06 | 0.854 | Ca 50% |
| 137 | 8.19 to 9.23 | 1.07 | 0.08 | 0.847 | Ca 51% |
| 138 | 8.31 to 9.81 | 1.09 | 0.04 | 0.837 | Ca 53% |

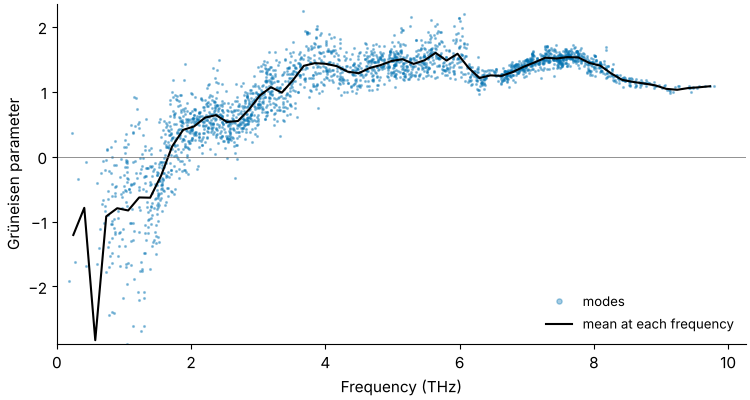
The volume Grüneisen parameters of 2,500 modes of ordering F2-1 picked at random from the mesh, of which 22 lie outside the plot. A positive one softens as the crystal swells. Modes with a negative one hold 12.2% of the heat capacity at 300 K.

#### Expansion to first order

Warming at a fixed cell builds up a thermal pressure, positive in compression, whose slope with temperature is Σ c·γᵢ/V over the modes, where c is a mode's heat capacity. Letting the cell yield turns that into α = S·Σ c·γ/V. At 300 K, Cv = 2.8491 k per atom and V = 26.556 Å³ per atom, so Cv/V = 1.4813 MPa/K.

| Direction | γ, weighted by heat capacity | Thermal pressure's slope (MPa/K) | α (10⁻⁶/K) |
| --- | --- | --- | --- |
| xx | 0.930 | 1.377 | 19.81 |
| yy | 0.891 | 1.320 | 12.69 |
| zz | 0.842 | 1.248 | 10.81 |
| yz | 0.133 | 0.197 | 26.08 |
| xz | 0.087 | 0.128 | 9.45 |
| xy | −0.013 | −0.019 | −1.45 |

The first three add up to a volume coefficient of 43.3×10⁻⁶/K, and the shears are engineering strains. The tensor's principal values are −2.0, 19.3, 26.1×10⁻⁶/K. Zero-point motion alone swells the static cell by 0.67% in volume. The heat capacity at constant pressure adds T·V·α·C·α, which is 0.0369 k per atom at 300 K.

| T (K) | γ = αBV/Cv | α along a (10⁻⁶/K) | along b | along c | α volume | Volume over the static one (%) | Cp (J/(K mol of atoms)) |
| --- | --- | --- | --- | --- | --- | --- | --- |
| 30 | −0.097 | 5.03 | −1.51 | −5.06 | −1.02 | 0.666 | 4.891 |
| 40 | 0.150 | 6.66 | −0.62 | −4.59 | 2.32 | 0.666 | 7.205 |
| 50 | 0.322 | 8.06 | 0.66 | −3.45 | 6.49 | 0.671 | 9.368 |
| 75 | 0.572 | 11.25 | 4.10 | −0.13 | 17.07 | 0.701 | 13.899 |
| 100 | 0.689 | 13.81 | 6.80 | 2.47 | 25.30 | 0.754 | 17.105 |
| 125 | 0.751 | 15.65 | 8.67 | 4.23 | 31.00 | 0.825 | 19.265 |
| 150 | 0.786 | 16.93 | 9.94 | 5.41 | 34.88 | 0.908 | 20.727 |
| 200 | 0.823 | 18.48 | 11.44 | 6.79 | 39.47 | 1.095 | 22.471 |
| 250 | 0.840 | 19.32 | 12.24 | 7.51 | 41.89 | 1.299 | 23.419 |
| 300 | 0.850 | 19.81 | 12.70 | 7.93 | 43.30 | 1.512 | 23.995 |
| 350 | 0.856 | 20.11 | 12.99 | 8.19 | 44.19 | 1.731 | 24.380 |
| 400 | 0.860 | 20.32 | 13.18 | 8.36 | 44.78 | 1.953 | 24.656 |
| 450 | 0.862 | 20.46 | 13.32 | 8.48 | 45.19 | 2.178 | 24.867 |
| 500 | 0.864 | 20.57 | 13.42 | 8.57 | 45.49 | 2.405 | 25.036 |
| 600 | 0.867 | 20.70 | 13.54 | 8.68 | 45.88 | 2.862 | 25.299 |
| 700 | 0.868 | 20.79 | 13.62 | 8.75 | 46.12 | 3.322 | 25.507 |
| 800 | 0.869 | 20.84 | 13.67 | 8.80 | 46.27 | 3.784 | 25.684 |
| 900 | 0.870 | 20.88 | 13.71 | 8.83 | 46.38 | 4.247 | 25.842 |
| 1000 | 0.870 | 20.91 | 13.73 | 8.85 | 46.45 | 4.712 | 25.990 |

Under 30 K the mesh is too coarse for the few modes that count.

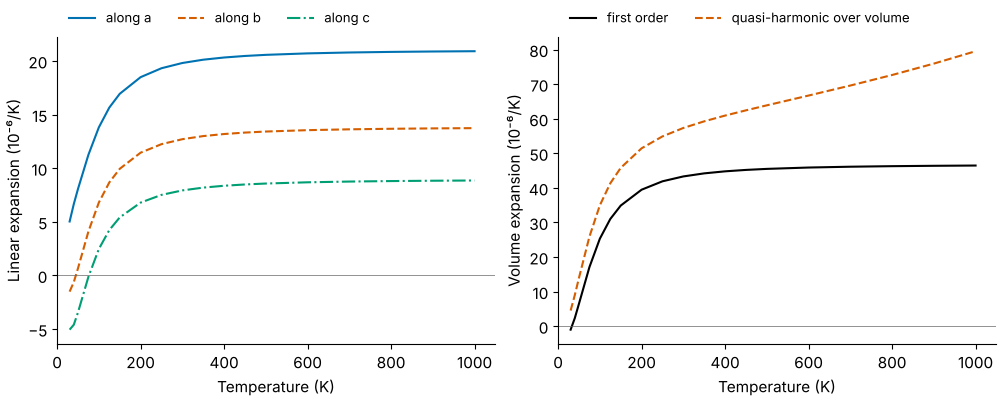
The coefficients of thermal expansion of ordering F2-1, along the conventional cell's axes to first order (left) and of its volume (right). The quasi-harmonic curve ends where its least free energy leaves the volumes in the fit, or at 1,000 K.

#### The quasi-harmonic approximation over volume

At each of these volumes the cell's shape and the atoms were relaxed in the static potential, and the phonons were calculated again. Energies are in meV per atom, the static one being measured from the static minimum.

| Change (%) | Volume (Å³/atom) | Static energy | Static pressure (GPa) | Lowest mode (THz) | Mean (THz) | Phonons' free energy at 0 K | 300 K | 600 K | 900 K | In the fit |
| --- | --- | --- | --- | --- | --- | --- | --- | --- | --- | --- |
| −3.5 | 25.627 | 3.10 | 1.092 | 0.16 | 4.620 | 28.66 | −35.48 | −181.82 | −368.00 | yes |
| −2.0 | 26.025 | 0.99 | 0.606 | 0.17 | 4.536 | 28.14 | −36.73 | −184.20 | −371.54 | yes |
| −1.0 | 26.291 | 0.24 | 0.295 | 0.17 | 4.480 | 27.79 | −37.57 | −185.79 | −373.91 | yes |
| 0.0 | 26.556 | 0.00 | 0.000 | 0.17 | 4.428 | 27.47 | −38.28 | −187.13 | −375.89 | yes |
| 1.0 | 26.822 | 0.24 | −0.283 | 0.17 | 4.371 | 27.12 | −39.23 | −188.96 | −378.61 | yes |
| 2.0 | 27.087 | 0.93 | −0.546 | 0.18 | 4.319 | 26.79 | −40.11 | −190.64 | −381.11 | yes |
| 3.5 | 27.486 | 2.61 | −0.854 | 0.18 | 4.254 | 26.39 | −41.21 | −192.75 | −384.25 | yes |
| 5.0 | 27.884 | 5.15 | −1.187 | 0.19 | 4.180 | 25.93 | −42.37 | −194.96 | −387.53 | yes |
| 7.0 | 28.415 | 9.77 | −1.590 | 0.18 | 4.085 | 25.34 | −43.97 | −198.04 | −392.12 | yes |
| 9.5 | 29.079 | 17.28 | −2.023 | 0.18 | 3.969 | 24.62 | −46.18 | −202.30 | −398.47 | yes |

The static energy is fitted by a third-order Birch–Murnaghan curve, which gives the calculated pressures within 0.04 GPa, and the phonons' free energy by a parabola, which misses it at 300 K by at most 0.121 meV per atom. Their sum F is least at the equilibrium volume. There B = V·∂²F/∂V², α = (∂s/∂V)/B with s the entropy, and Cp = Cv + T·V·B·α².

| T (K) | Volume (Å³/atom) | B (GPa) | α volume (10⁻⁶/K) | The same to first order | Cp (J/(K mol of atoms)) |
| --- | --- | --- | --- | --- | --- |
| 0 | 26.7547 | 27.1 | 0.0 | 0.0 | 0.000 |
| 50 | 26.7599 | 27.0 | 14.0 | 6.5 | 9.454 |
| 75 | 26.7737 | 26.9 | 25.9 | 17.1 | 14.016 |
| 100 | 26.7944 | 26.7 | 35.0 | 25.3 | 17.230 |
| 125 | 26.8195 | 26.6 | 41.3 | 31.0 | 19.391 |
| 150 | 26.8488 | 26.4 | 45.8 | 34.9 | 20.853 |
| 200 | 26.9153 | 26.0 | 51.4 | 39.5 | 22.599 |
| 250 | 26.9869 | 25.7 | 54.9 | 41.9 | 23.557 |
| 300 | 27.0628 | 25.3 | 57.3 | 43.3 | 24.150 |
| 350 | 27.1414 | 24.9 | 59.2 | 44.2 | 24.556 |
| 400 | 27.2234 | 24.5 | 60.9 | 44.8 | 24.859 |
| 450 | 27.3071 | 24.1 | 62.4 | 45.2 | 25.102 |
| 500 | 27.3934 | 23.7 | 63.9 | 45.5 | 25.307 |
| 600 | 27.5729 | 22.9 | 66.7 | 45.9 | 25.660 |
| 700 | 27.7619 | 22.0 | 69.6 | 46.1 | 25.978 |
| 800 | 27.9596 | 21.2 | 72.6 | 46.3 | 26.289 |
| 900 | 28.1684 | 20.4 | 75.9 | 46.4 | 26.610 |
| 1000 | 28.3877 | 19.5 | 79.5 | 46.5 | 26.952 |

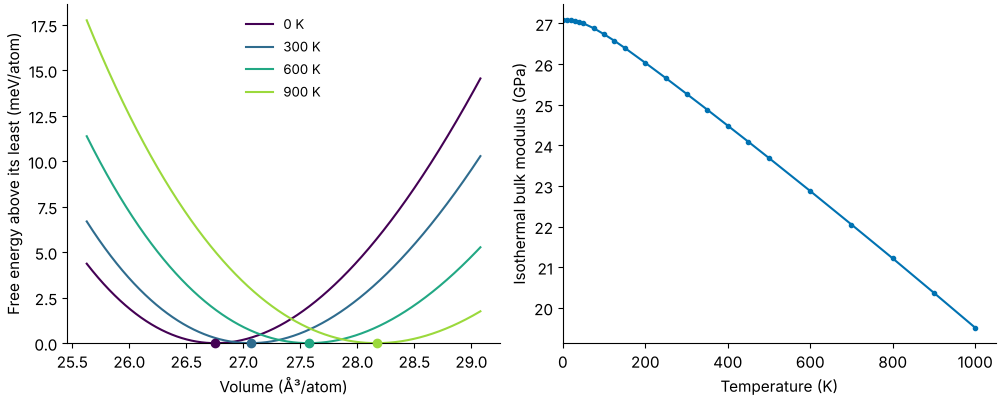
The fitted quasi-harmonic free energy of ordering F2-1 against volume, each curve measured from its own lowest value, with a dot on each minimum that lies inside the range (left). The bulk modulus is the curvature at the minimum (right).

#### Error bars

The first-order calculation was repeated with a supercell of 736 atoms, a mesh of 8×8×2 and strains of ±1.0%. Its lowest mode is 0.09 THz. At 300 K the two runs give the following.

| Run | α along a (10⁻⁶/K) | along b | along c | α volume | γ = αBV/Cv | Static B (GPa) | Cp (J/(K mol of atoms)) | Entropy (J/(K mol of atoms)) |
| --- | --- | --- | --- | --- | --- | --- | --- | --- |
| Main | 19.81 | 12.70 | 7.93 | 43.30 | 0.85 | 29.08 | 24.00 | 38.56 |
| Repeated | 12.89 | 13.76 | 28.12 | 49.45 | 0.97 | 28.94 | 24.06 | 38.54 |

The fit over volume was repeated without an outer volume.

| Fit | B (GPa) | α volume (10⁻⁶/K) |
| --- | --- | --- |
| All volumes | 25.27 | 57.32 |
| Without the smallest | 24.93 | 57.78 |
| Without the largest | 25.63 | 55.99 |

| Value | Source | Arithmetic | Change |
| --- | --- | --- | --- |
| Volume expansion, first order (10⁻⁶/K) | supercell, mesh and strain | 49.45 − 43.30 | 6.15 |
| Volume expansion, first order (10⁻⁶/K) | the two theories | 57.32 − 43.30 | 14.02 |
| Volume expansion, quasi-harmonic over volume (10⁻⁶/K) | the two theories | 43.30 − 57.32 | −14.02 |
| Volume expansion, quasi-harmonic over volume (10⁻⁶/K) | the fit's range | 55.99 − 57.32 | −1.33 |
| Grüneisen parameter, αBV/Cv | supercell, mesh and strain | 0.97 − 0.85 | 0.12 |
| Grüneisen parameter, αBV/Cv | the two theories | 14.02 × 0.0196, which is BV/Cv in 10⁶ K | 0.27 |
| Cp (J/(K mol of atoms)) | supercell, mesh and strain | 24.06 − 24.00 | 0.06 |
| Cp (J/(K mol of atoms)) | the expansion's bar | 2 × 15.31/47.40 × 0.31, which is Cp − Cv; 47.40 is the sum of the principal expansions without their signs | 0.20 |
| Vibrational entropy (J/(K mol of atoms)) | supercell, mesh and strain | 38.54 − 38.56 | −0.02 |
| Static bulk modulus (GPa) | supercell, mesh and strain | 28.94 − 29.08 | −0.14 |
| Bulk modulus, quasi-harmonic over volume (GPa) | the fit's range | 25.63 − 25.27 | 0.36 |

A value's bar is the root of the sum of the squares of its changes, and at least one in the last place that is printed.

### Ordering F2-98

The ordering (P1, 46 atoms) was taken from DFT and relaxed again in the learned potential, since phonons need a structure at rest in the forces that are used. Its volume went from 26.270 to 26.479 Å³ per atom, a change of 0.8%, and the furthest that an atom moved within the cell was 0.276 Å. The conventional cell is then a = 6.628, b = 7.429 and c = 24.904 Å, with α = 83.4°, β = 89.9° and γ = 89.5°.

The force constants come from moving each of the 46 atoms of the primitive cell by ±0.02 Å along three axes, in a supercell of 1702 atoms whose shortest repeat is 36.6 Å. On a mesh of 12×10×4 wave vectors, which avoids Γ, the frequencies reach 9.87 THz and average 4.41 THz. The lowest is 0.16 THz, so none is imaginary.

The mesh's modes are spread as follows, per atom of the crystal. Each mode is divided among the elements by their shares of its kinetic energy.

| Frequency (THz) | All | K | Hg | Na | Ag | Ca | Cl |
| --- | --- | --- | --- | --- | --- | --- | --- |
| 0.00 to 0.33 | 0.0020 | 0.0001 | 0.0004 | 0.0000 | 0.0004 | 0.0002 | 0.0007 |
| 0.33 to 0.66 | 0.0364 | 0.0012 | 0.0115 | 0.0007 | 0.0134 | 0.0017 | 0.0078 |
| 0.66 to 0.99 | 0.0917 | 0.0024 | 0.0181 | 0.0024 | 0.0435 | 0.0044 | 0.0209 |
| 0.99 to 1.32 | 0.1065 | 0.0028 | 0.0101 | 0.0041 | 0.0293 | 0.0098 | 0.0504 |
| 1.32 to 1.64 | 0.1613 | 0.0045 | 0.0090 | 0.0037 | 0.0254 | 0.0189 | 0.0998 |
| 1.64 to 1.97 | 0.1570 | 0.0074 | 0.0059 | 0.0046 | 0.0206 | 0.0198 | 0.0988 |
| 1.97 to 2.30 | 0.1389 | 0.0108 | 0.0031 | 0.0047 | 0.0148 | 0.0202 | 0.0852 |
| 2.30 to 2.63 | 0.1457 | 0.0122 | 0.0017 | 0.0048 | 0.0092 | 0.0244 | 0.0935 |
| 2.63 to 2.96 | 0.1668 | 0.0123 | 0.0018 | 0.0054 | 0.0066 | 0.0267 | 0.1139 |
| 2.96 to 3.29 | 0.1423 | 0.0075 | 0.0009 | 0.0047 | 0.0036 | 0.0287 | 0.0969 |
| 3.29 to 3.62 | 0.1188 | 0.0065 | 0.0007 | 0.0045 | 0.0022 | 0.0228 | 0.0821 |
| 3.62 to 3.95 | 0.1101 | 0.0085 | 0.0006 | 0.0050 | 0.0022 | 0.0192 | 0.0746 |
| 3.95 to 4.28 | 0.1040 | 0.0108 | 0.0004 | 0.0057 | 0.0024 | 0.0157 | 0.0691 |
| 4.28 to 4.61 | 0.1126 | 0.0108 | 0.0003 | 0.0099 | 0.0022 | 0.0138 | 0.0756 |
| 4.61 to 4.93 | 0.1299 | 0.0076 | 0.0001 | 0.0070 | 0.0019 | 0.0143 | 0.0989 |
| 4.93 to 5.26 | 0.1446 | 0.0055 | 0.0002 | 0.0071 | 0.0023 | 0.0147 | 0.1148 |
| 5.26 to 5.59 | 0.1280 | 0.0090 | 0.0001 | 0.0088 | 0.0024 | 0.0151 | 0.0926 |
| 5.59 to 5.92 | 0.1013 | 0.0065 | 0.0001 | 0.0051 | 0.0036 | 0.0157 | 0.0703 |
| 5.92 to 6.25 | 0.0997 | 0.0020 | 0.0001 | 0.0118 | 0.0020 | 0.0203 | 0.0636 |
| 6.25 to 6.58 | 0.0962 | 0.0007 | 0.0000 | 0.0103 | 0.0014 | 0.0262 | 0.0576 |
| 6.58 to 6.91 | 0.1244 | 0.0003 | 0.0000 | 0.0016 | 0.0016 | 0.0592 | 0.0616 |
| 6.91 to 7.24 | 0.1514 | 0.0003 | 0.0000 | 0.0019 | 0.0017 | 0.0723 | 0.0751 |
| 7.24 to 7.57 | 0.1342 | 0.0002 | 0.0000 | 0.0019 | 0.0016 | 0.0571 | 0.0734 |
| 7.57 to 7.90 | 0.1079 | 0.0001 | 0.0000 | 0.0051 | 0.0009 | 0.0438 | 0.0578 |
| 7.90 to 8.22 | 0.0793 | 0.0001 | 0.0000 | 0.0060 | 0.0002 | 0.0332 | 0.0398 |
| 8.22 to 8.55 | 0.0514 | 0.0001 | 0.0000 | 0.0030 | 0.0001 | 0.0234 | 0.0248 |
| 8.55 to 8.88 | 0.0297 | 0.0001 | 0.0000 | 0.0005 | 0.0000 | 0.0153 | 0.0138 |
| 8.88 to 9.21 | 0.0168 | 0.0000 | 0.0000 | 0.0001 | 0.0000 | 0.0089 | 0.0077 |
| 9.21 to 9.54 | 0.0087 | 0.0000 | 0.0000 | 0.0000 | 0.0000 | 0.0048 | 0.0039 |
| 9.54 to 9.87 | 0.0027 | 0.0000 | 0.0000 | 0.0000 | 0.0000 | 0.0015 | 0.0012 |

#### Heat capacity and entropy

With x = hν/kT, a mode adds k·x²eˣ/(eˣ − 1)² to the heat capacity, k[x/(eˣ − 1) − ln(1 − e⁻ˣ)] to the entropy, and hν/2 + kT ln(1 − e⁻ˣ) to the free energy. These are averaged over the mesh, and given per atom. The mean square frequency is 24.72 THz², which corresponds to a Debye temperature of (h/k)·√(5⟨ν²⟩/3) = 308 K.

| T (K) | Free energy (meV) | Energy (meV) | Entropy (k) | Cv (k) | Cv (J/(g K)) |
| --- | --- | --- | --- | --- | --- |
| 0 | 27.39 | 27.39 | 0.0000 | 0.0000 | 0.0000 |
| 30 | 27.11 | 27.95 | 0.3256 | 0.5923 | 0.1109 |
| 40 | 26.74 | 28.58 | 0.5338 | 0.8661 | 0.1622 |
| 50 | 26.19 | 29.44 | 0.7552 | 1.1247 | 0.2107 |
| 75 | 23.95 | 32.48 | 1.3197 | 1.6701 | 0.3128 |
| 100 | 20.52 | 36.52 | 1.8564 | 2.0545 | 0.3848 |
| 125 | 15.99 | 41.24 | 2.3444 | 2.3111 | 0.4329 |
| 150 | 10.46 | 46.42 | 2.7819 | 2.4829 | 0.4651 |
| 200 | −3.19 | 57.60 | 3.5271 | 2.6838 | 0.5027 |
| 250 | −19.74 | 69.41 | 4.1384 | 2.7891 | 0.5225 |
| 300 | −38.71 | 81.57 | 4.6528 | 2.8502 | 0.5339 |
| 350 | −59.74 | 93.94 | 5.0952 | 2.8884 | 0.5411 |
| 400 | −82.54 | 106.44 | 5.4827 | 2.9137 | 0.5458 |
| 450 | −106.92 | 119.04 | 5.8269 | 2.9314 | 0.5491 |
| 500 | −132.70 | 131.70 | 6.1365 | 2.9442 | 0.5515 |
| 600 | −187.97 | 157.15 | 6.6749 | 2.9610 | 0.5547 |
| 700 | −247.51 | 182.71 | 7.1322 | 2.9712 | 0.5566 |
| 800 | −310.72 | 208.35 | 7.5294 | 2.9779 | 0.5578 |
| 900 | −377.15 | 234.03 | 7.8804 | 2.9825 | 0.5587 |
| 1000 | −446.43 | 259.74 | 8.1948 | 2.9858 | 0.5593 |

#### Stiffness

The cell was strained by ±0.6% in each of the six Voigt directions, with shears as engineering strains, and its atoms were relaxed each time. x, y and z are the Cartesian axes in which the conventional cell's unit vectors are a = (1.000, 0.001, −0.002), b = (0.008, 1.000, −0.001), c = (0.003, 0.116, 0.993). Stresses are in GPa, and positive in tension.

| Strain | xx | yy | zz | yz | xz | xy | Energy (meV/atom) | Largest shift (Å) |
| --- | --- | --- | --- | --- | --- | --- | --- | --- |
| +xx | 0.235 | 0.129 | 0.132 | 0.007 | 0.001 | 0.003 | 0.120 | 0.023 |
| −xx | −0.240 | −0.135 | −0.137 | −0.006 | −0.001 | −0.003 | 0.121 | 0.022 |
| +yy | 0.131 | 0.237 | 0.095 | 0.005 | 0.000 | −0.004 | 0.120 | 0.026 |
| −yy | −0.131 | −0.238 | −0.091 | −0.007 | 0.000 | 0.003 | 0.118 | 0.035 |
| +zz | 0.133 | 0.094 | 0.233 | 0.004 | −0.007 | 0.003 | 0.116 | 0.038 |
| −zz | −0.133 | −0.092 | −0.234 | −0.007 | 0.008 | −0.003 | 0.116 | 0.044 |
| +yz | 0.009 | 0.008 | 0.008 | 0.048 | 0.005 | −0.002 | 0.025 | 0.028 |
| −yz | −0.007 | −0.005 | −0.005 | −0.050 | −0.004 | 0.001 | 0.028 | 0.020 |
| +xz | 0.001 | 0.000 | −0.008 | 0.004 | 0.066 | 0.006 | 0.035 | 0.018 |
| −xz | −0.001 | 0.000 | 0.007 | −0.003 | −0.067 | −0.005 | 0.036 | 0.015 |
| +xy | 0.003 | −0.004 | 0.002 | −0.001 | 0.006 | 0.090 | 0.047 | 0.023 |
| −xy | −0.004 | 0.003 | −0.003 | 0.002 | −0.006 | −0.090 | 0.047 | 0.024 |

Each column of the stiffness is the difference between two such stresses over 0.012. So C₁₁ = (0.235 − (−0.240))/0.012 = 39.6 GPa. Making the matrix symmetric and giving it the relaxed structure's symmetry changes no entry by more than 0.2 GPa.

| C (GPa) | xx | yy | zz | yz | xz | xy |
| --- | --- | --- | --- | --- | --- | --- |
| xx | 39.6 | 21.9 | 22.3 | 1.2 | 0.2 | 0.5 |
| yy | 21.9 | 39.6 | 15.5 | 1.0 | 0.0 | −0.6 |
| zz | 22.3 | 15.5 | 38.9 | 0.9 | −1.3 | 0.4 |
| yz | 1.2 | 1.0 | 0.9 | 8.2 | 0.7 | −0.3 |
| xz | 0.2 | 0.0 | −1.3 | 0.7 | 11.1 | 0.9 |
| xy | 0.5 | −0.6 | 0.4 | −0.3 | 0.9 | 15.0 |

Its least eigenvalue is 8.0 GPa, so it resists every strain. Its inverse is the compliance S, and one over the sum of S's upper left nine entries is the static bulk modulus under even pressure, 26.0 GPa.

#### Grüneisen parameters

The force constants were calculated again in each of the twelve strained cells. A mode with eigenvector e and angular frequency ω then has γᵢ = −⟨e|∂D/∂εᵢ|e⟩/(2ω²) = −∂ln ω/∂εᵢ, where D is the dynamical matrix, and its volume parameter is the mean of γ along x, y and z. The optical modes at Γ are these. Modes within 0.005 THz share their mean. No separate long-range electric term is added to the phonons, so the splitting of longitudinal from transverse optical modes is missing at Γ and rough near it.

| Mode | THz | Mostly | γ xx | γ yy | γ zz | γ volume |
| --- | --- | --- | --- | --- | --- | --- |
| 4 | 0.44 | Hg 36% | −2.49 | 0.47 | 0.28 | −0.58 |
| 5 | 0.62 | Ag 34% | 3.49 | 2.02 | 1.85 | 2.46 |
| 6 | 0.71 | Cl 45% | −1.43 | −3.65 | −1.58 | −2.22 |
| 7 | 0.82 | Ag 45% | −1.03 | 0.09 | 1.40 | 0.16 |
| 8 | 0.83 | Cl 56% | 0.26 | −0.96 | −0.68 | −0.46 |
| 9 | 0.85 | Cl 36% | 0.43 | 0.50 | 2.39 | 1.10 |
| 10 | 0.91 | Cl 39% | −5.49 | −2.22 | −0.27 | −2.66 |
| 11 | 0.99 | Ag 38% | 0.09 | −0.65 | 1.12 | 0.19 |
| 12 | 1.05 | Cl 76% | −5.26 | −6.80 | −3.34 | −5.13 |
| 13 | 1.10 | Cl 65% | −0.26 | −2.65 | −0.27 | −1.06 |
| 14 | 1.23 | Cl 47% | −1.09 | −1.72 | 0.14 | −0.89 |
| 15 | 1.32 | Cl 43% | 0.72 | 0.68 | 0.86 | 0.75 |
| 16 | 1.34 | Cl 60% | −2.81 | −1.34 | 1.40 | −0.91 |
| 17 | 1.37 | Cl 45% | 0.20 | −1.17 | 0.89 | −0.03 |
| 18 | 1.45 | Cl 59% | 0.97 | −1.50 | −0.12 | −0.22 |
| 19 | 1.49 | Cl 56% | 0.34 | −0.39 | 0.91 | 0.29 |
| 20 | 1.59 | Cl 60% | −0.33 | −0.58 | 0.92 | 0.00 |
| 21 | 1.62 | Cl 71% | 0.68 | −0.02 | 0.85 | 0.50 |
| 22 | 1.65 | Cl 76% | 0.62 | −0.22 | 0.31 | 0.23 |
| 23 | 1.72 | Cl 52% | −0.14 | −0.38 | 1.18 | 0.22 |
| 24 | 1.78 | Cl 57% | 0.76 | 1.35 | 1.12 | 1.08 |
| 25 | 1.81 | Cl 61% | −0.49 | 1.34 | 0.74 | 0.53 |
| 26 | 1.88 | Cl 66% | 0.35 | 0.52 | 1.14 | 0.67 |
| 27 | 1.99 | Cl 43% | 0.52 | 0.23 | −0.75 | 0.00 |
| 28 | 2.06 | Cl 49% | 0.65 | 0.91 | 1.26 | 0.94 |
| 29 | 2.13 | Cl 61% | 0.13 | −0.44 | 0.89 | 0.19 |
| 30 | 2.19 | Cl 67% | 0.46 | 0.33 | 0.52 | 0.44 |
| 31 | 2.22 | Cl 66% | −0.40 | −0.31 | 0.06 | −0.22 |
| 32 | 2.30 | Cl 51% | 0.34 | 1.36 | 0.63 | 0.78 |
| 33 | 2.33 | Cl 59% | 1.15 | 1.16 | 1.05 | 1.12 |
| 34 | 2.40 | Cl 75% | 0.34 | 1.29 | 0.37 | 0.66 |
| 35 | 2.47 | Cl 57% | 0.69 | 0.64 | 0.07 | 0.47 |
| 36 | 2.55 | Cl 58% | −0.07 | −0.17 | −0.39 | −0.21 |
| 37 | 2.60 | Cl 74% | −0.24 | 0.17 | −0.20 | −0.09 |
| 38 | 2.62 | Cl 70% | −0.26 | −1.29 | −0.11 | −0.55 |
| 39 | 2.66 | Cl 57% | 0.68 | 1.18 | 0.42 | 0.76 |
| 40 | 2.69 | Cl 71% | 0.72 | 1.28 | 0.59 | 0.86 |
| 41 | 2.76 | Cl 63% | −0.04 | 0.56 | 0.32 | 0.28 |
| 42 | 2.77 | Cl 69% | 0.24 | −0.27 | 0.67 | 0.22 |
| 43 | 2.85 | Cl 67% | 0.06 | 1.23 | 0.63 | 0.64 |
| 44 | 2.86 | Cl 70% | 0.41 | 0.94 | 0.79 | 0.71 |
| 45 | 2.92 | Cl 66% | 0.51 | 0.86 | 0.89 | 0.75 |
| 46 | 2.95 | Cl 69% | 0.24 | 1.38 | 0.29 | 0.64 |
| 47 | 2.97 | Cl 77% | 0.94 | 1.32 | 0.94 | 1.07 |
| 48 | 3.02 | Cl 58% | 0.38 | 0.45 | 0.85 | 0.56 |
| 49 | 3.04 | Cl 71% | 0.81 | 1.08 | 0.85 | 0.91 |
| 50 | 3.07 | Cl 68% | −0.04 | 0.62 | 0.56 | 0.38 |
| 51 | 3.10 | Cl 63% | −0.10 | 0.18 | 0.48 | 0.19 |
| 52 | 3.12 | Cl 64% | 0.36 | 1.32 | 0.97 | 0.88 |
| 53 | 3.20 | Cl 58% | −0.04 | 1.06 | 0.26 | 0.43 |
| 54 | 3.29 | Cl 69% | 0.47 | 1.09 | 0.87 | 0.81 |
| 55 | 3.35 | Cl 63% | 1.05 | 1.71 | 0.95 | 1.24 |
| 56 | 3.37 | Cl 62% | 0.75 | 1.40 | 0.79 | 0.98 |
| 57 | 3.41 | Cl 69% | 0.82 | 1.20 | 0.99 | 1.00 |
| 58 | 3.49 | Cl 67% | 0.51 | 0.98 | 0.83 | 0.77 |
| 59 | 3.50 | Cl 62% | 0.51 | 0.98 | 0.83 | 0.77 |
| 60 | 3.56 | Cl 71% | 0.55 | 0.92 | 1.07 | 0.85 |
| 61 | 3.61 | Cl 72% | 1.03 | 1.69 | 1.23 | 1.32 |
| 62 | 3.65 | Cl 63% | 1.05 | 0.93 | 1.12 | 1.03 |
| 63 | 3.73 | Cl 64% | 1.07 | 1.64 | 1.39 | 1.37 |
| 64 | 3.82 | Cl 83% | 0.78 | 1.05 | 1.34 | 1.06 |
| 65 | 3.87 | Cl 53% | 1.19 | 1.85 | 1.68 | 1.57 |
| 66 | 3.89 | Cl 78% | 1.44 | 1.19 | 1.76 | 1.47 |
| 67 | 4.01 | Cl 69% | 1.21 | 1.61 | 1.60 | 1.48 |
| 68 | 4.16 | Cl 69% | 0.29 | 0.83 | 0.48 | 0.54 |
| 69 | 4.23 | Cl 66% | 0.94 | 1.26 | 1.01 | 1.07 |
| 70 | 4.31 | Cl 67% | 1.31 | 1.27 | 1.61 | 1.40 |
| 71 | 4.35 | Cl 64% | 0.89 | 1.48 | 1.40 | 1.25 |
| 72 | 4.41 | Cl 54% | 1.22 | 2.79 | 1.51 | 1.84 |
| 73 | 4.51 | Cl 72% | 1.06 | 1.34 | 0.73 | 1.04 |
| 74 | 4.55 | Cl 88% | 1.11 | 0.58 | 1.07 | 0.92 |
| 75 | 4.67 | Cl 76% | 1.03 | 1.30 | 0.90 | 1.07 |
| 76 | 4.71 | Cl 78% | 1.04 | 1.40 | 1.07 | 1.17 |
| 77 | 4.76 | Cl 77% | 1.08 | 1.42 | 1.22 | 1.24 |
| 78 | 4.83 | Cl 86% | 1.09 | 1.14 | 1.36 | 1.20 |
| 79 | 4.86 | Cl 87% | 1.12 | 1.29 | 1.26 | 1.22 |
| 80 | 4.91 | Cl 80% | 1.26 | 1.59 | 1.19 | 1.35 |
| 81 | 5.05 | Cl 82% | 1.26 | 1.24 | 1.54 | 1.35 |
| 82 | 5.10 | Cl 90% | 1.11 | 1.36 | 1.29 | 1.25 |
| 83 | 5.11 | Cl 83% | 1.20 | 1.49 | 1.48 | 1.39 |
| 84 | 5.21 | Cl 79% | 1.51 | 1.37 | 1.16 | 1.34 |
| 85 | 5.25 | Cl 65% | 1.69 | 1.17 | 1.18 | 1.35 |
| 86 | 5.32 | Cl 74% | 1.48 | 1.58 | 1.26 | 1.44 |
| 87 | 5.34 | Cl 82% | 1.67 | 1.40 | 1.45 | 1.51 |
| 88 | 5.42 | Cl 83% | 1.10 | 1.07 | 0.70 | 0.96 |
| 89 | 5.44 | Cl 82% | 1.75 | 1.56 | 1.38 | 1.56 |
| 90 | 5.54 | Cl 90% | 1.75 | 1.43 | 0.84 | 1.34 |
| 91 | 5.63 | Cl 59% | 1.62 | 1.42 | 2.01 | 1.68 |
| 92 | 5.64 | Cl 79% | 1.46 | 1.17 | 0.56 | 1.07 |
| 93 | 5.69 | Cl 76% | 1.03 | 1.02 | 0.70 | 0.92 |
| 94 | 5.74 | Cl 77% | 1.14 | 1.01 | 0.73 | 0.96 |
| 95 | 5.81 | Cl 72% | 1.37 | 1.29 | 1.01 | 1.23 |
| 96 | 5.89 | Cl 69% | 1.48 | 1.48 | 1.35 | 1.44 |
| 97 | 6.03 | Cl 57% | 1.03 | 0.82 | 0.69 | 0.85 |
| 98 | 6.17 | Cl 69% | 1.01 | 1.23 | 0.94 | 1.06 |
| 99 | 6.23 | Cl 56% | 1.55 | 0.68 | 1.11 | 1.11 |
| 100 | 6.30 | Na 43% | 1.95 | 0.36 | 0.98 | 1.09 |
| 101 | 6.33 | Cl 72% | 1.72 | 1.33 | 1.39 | 1.48 |
| 102 | 6.41 | Cl 57% | 1.72 | 1.15 | 1.09 | 1.32 |
| 103 | 6.45 | Cl 57% | 0.86 | 0.86 | 0.95 | 0.89 |
| 104 | 6.50 | Cl 50% | 1.30 | 1.25 | 0.96 | 1.17 |
| 105 | 6.60 | Ca 52% | 1.69 | 1.21 | 1.27 | 1.39 |
| 106 | 6.64 | Cl 58% | 1.35 | 1.11 | 1.13 | 1.20 |
| 107 | 6.72 | Ca 63% | 1.45 | 1.23 | 1.24 | 1.31 |
| 108 | 6.78 | Ca 53% | 1.74 | 1.35 | 1.36 | 1.49 |
| 109 | 6.80 | Ca 55% | 1.30 | 0.70 | 0.87 | 0.96 |
| 110 | 6.83 | Ca 55% | 1.49 | 1.00 | 1.01 | 1.16 |
| 111 | 6.87 | Cl 54% | 1.51 | 1.16 | 1.57 | 1.41 |
| 112 | 6.90 | Ca 58% | 1.67 | 1.28 | 1.47 | 1.47 |
| 113 | 6.97 | Ca 56% | 1.36 | 0.95 | 1.07 | 1.13 |
| 114 | 7.04 | Cl 57% | 1.09 | 0.75 | 1.31 | 1.05 |
| 115 | 7.14 | Cl 52% | 1.09 | 0.88 | 1.07 | 1.01 |
| 116 | 7.17 | Cl 57% | 1.30 | 1.05 | 1.15 | 1.17 |
| 117 | 7.18 | Ca 61% | 1.32 | 1.33 | 1.14 | 1.26 |
| 118 | 7.26 | Cl 66% | 1.45 | 1.18 | 1.24 | 1.29 |
| 119 | 7.28 | Cl 64% | 1.41 | 0.93 | 1.21 | 1.18 |
| 120 | 7.32 | Cl 58% | 1.50 | 1.21 | 1.20 | 1.30 |
| 121 | 7.34 | Cl 61% | 1.43 | 1.34 | 1.29 | 1.36 |
| 122 | 7.42 | Cl 58% | 1.75 | 1.54 | 1.26 | 1.52 |
| 123 | 7.44 | Cl 49% | 1.37 | 1.18 | 1.28 | 1.28 |
| 124 | 7.48 | Cl 62% | 1.27 | 0.96 | 1.35 | 1.19 |
| 125 | 7.51 | Cl 55% | 1.59 | 1.26 | 1.37 | 1.41 |
| 126 | 7.56 | Cl 50% | 1.64 | 1.60 | 1.03 | 1.43 |
| 127 | 7.59 | Cl 56% | 1.62 | 1.29 | 1.22 | 1.38 |
| 128 | 7.70 | Cl 53% | 1.43 | 1.19 | 1.26 | 1.29 |
| 129 | 7.71 | Cl 59% | 1.41 | 1.16 | 1.35 | 1.30 |
| 130 | 7.77 | Cl 56% | 1.55 | 1.47 | 1.27 | 1.43 |
| 131 | 7.91 | Cl 69% | 1.80 | 1.51 | 1.13 | 1.48 |
| 132 | 7.94 | Cl 60% | 1.83 | 1.67 | 1.21 | 1.57 |
| 133 | 8.04 | Cl 36% | 1.60 | 0.56 | 0.98 | 1.05 |
| 134 | 8.18 | Cl 54% | 1.24 | 1.32 | 0.68 | 1.08 |
| 135 | 8.25 | Ca 45% | 1.42 | 1.00 | 1.02 | 1.14 |
| 136 | 8.57 | Ca 64% | 0.98 | 0.80 | 0.78 | 0.85 |
| 137 | 8.96 | Ca 61% | 0.97 | 0.69 | 0.63 | 0.76 |
| 138 | 9.52 | Ca 60% | 1.07 | 0.84 | 0.84 | 0.92 |

Over the whole mesh, with the branches numbered by frequency at each wave vector:

| Branch | Range (THz) | Mean γ | Its standard deviation | Heat capacity at 300 K (k) | Mostly |
| --- | --- | --- | --- | --- | --- |
| 1 | 0.16 to 0.59 | 0.91 | 2.13 | 0.999 | Ag 41% |
| 2 | 0.20 to 0.75 | 1.19 | 2.45 | 0.999 | Ag 45% |
| 3 | 0.34 to 0.86 | 1.30 | 1.79 | 0.999 | Ag 52% |
| 4 | 0.47 to 0.94 | −0.01 | 1.15 | 0.999 | Ag 44% |
| 5 | 0.59 to 1.01 | 0.75 | 1.04 | 0.998 | Ag 49% |
| 6 | 0.66 to 1.12 | 0.46 | 0.88 | 0.998 | Ag 36% |
| 7 | 0.77 to 1.16 | 0.14 | 0.93 | 0.998 | Ag 37% |
| 8 | 0.83 to 1.30 | −0.12 | 1.17 | 0.997 | Cl 45% |
| 9 | 0.87 to 1.35 | −0.14 | 1.02 | 0.997 | Cl 46% |
| 10 | 0.92 to 1.41 | −0.47 | 1.23 | 0.997 | Cl 52% |
| 11 | 0.98 to 1.49 | −0.73 | 0.90 | 0.996 | Cl 59% |
| 12 | 1.03 to 1.53 | −0.70 | 0.79 | 0.996 | Cl 62% |
| 13 | 1.12 to 1.55 | −0.54 | 0.56 | 0.996 | Cl 62% |
| 14 | 1.19 to 1.61 | −0.52 | 0.46 | 0.996 | Cl 62% |
| 15 | 1.23 to 1.65 | −0.38 | 0.38 | 0.995 | Cl 63% |
| 16 | 1.33 to 1.68 | −0.36 | 0.43 | 0.995 | Cl 65% |
| 17 | 1.37 to 1.71 | −0.28 | 0.39 | 0.995 | Cl 66% |
| 18 | 1.43 to 1.75 | −0.09 | 0.37 | 0.995 | Cl 65% |
| 19 | 1.47 to 1.78 | 0.01 | 0.31 | 0.994 | Cl 64% |
| 20 | 1.54 to 1.81 | 0.16 | 0.27 | 0.994 | Cl 65% |
| 21 | 1.58 to 1.83 | 0.34 | 0.32 | 0.994 | Cl 63% |
| 22 | 1.63 to 1.88 | 0.33 | 0.28 | 0.993 | Cl 64% |
| 23 | 1.69 to 1.92 | 0.43 | 0.31 | 0.993 | Cl 65% |
| 24 | 1.76 to 1.95 | 0.41 | 0.28 | 0.993 | Cl 62% |
| 25 | 1.81 to 2.00 | 0.44 | 0.33 | 0.992 | Cl 60% |
| 26 | 1.87 to 2.04 | 0.47 | 0.34 | 0.992 | Cl 60% |
| 27 | 1.96 to 2.14 | 0.33 | 0.26 | 0.991 | Cl 61% |
| 28 | 2.00 to 2.18 | 0.40 | 0.25 | 0.991 | Cl 62% |
| 29 | 2.07 to 2.25 | 0.48 | 0.30 | 0.990 | Cl 60% |
| 30 | 2.11 to 2.28 | 0.52 | 0.35 | 0.990 | Cl 60% |
| 31 | 2.15 to 2.31 | 0.68 | 0.35 | 0.990 | Cl 61% |
| 32 | 2.21 to 2.36 | 0.53 | 0.30 | 0.989 | Cl 63% |
| 33 | 2.24 to 2.41 | 0.42 | 0.25 | 0.988 | Cl 65% |
| 34 | 2.31 to 2.44 | 0.41 | 0.27 | 0.988 | Cl 63% |
| 35 | 2.35 to 2.52 | 0.47 | 0.24 | 0.987 | Cl 64% |
| 36 | 2.38 to 2.58 | 0.45 | 0.25 | 0.987 | Cl 63% |
| 37 | 2.41 to 2.61 | 0.40 | 0.29 | 0.986 | Cl 64% |
| 38 | 2.48 to 2.67 | 0.45 | 0.28 | 0.986 | Cl 65% |
| 39 | 2.51 to 2.71 | 0.50 | 0.25 | 0.985 | Cl 66% |
| 40 | 2.55 to 2.74 | 0.56 | 0.22 | 0.985 | Cl 67% |
| 41 | 2.60 to 2.79 | 0.65 | 0.25 | 0.984 | Cl 67% |
| 42 | 2.65 to 2.82 | 0.72 | 0.24 | 0.984 | Cl 68% |
| 43 | 2.69 to 2.87 | 0.84 | 0.35 | 0.984 | Cl 68% |
| 44 | 2.74 to 2.90 | 0.83 | 0.31 | 0.983 | Cl 69% |
| 45 | 2.77 to 2.94 | 0.80 | 0.28 | 0.982 | Cl 70% |
| 46 | 2.78 to 2.98 | 0.84 | 0.27 | 0.982 | Cl 71% |
| 47 | 2.83 to 3.03 | 0.86 | 0.24 | 0.981 | Cl 70% |
| 48 | 2.86 to 3.10 | 0.88 | 0.27 | 0.981 | Cl 69% |
| 49 | 2.92 to 3.14 | 0.87 | 0.31 | 0.980 | Cl 67% |
| 50 | 2.95 to 3.20 | 0.89 | 0.29 | 0.980 | Cl 67% |
| 51 | 3.02 to 3.24 | 1.02 | 0.37 | 0.979 | Cl 67% |
| 52 | 3.06 to 3.35 | 0.91 | 0.26 | 0.978 | Cl 68% |
| 53 | 3.10 to 3.43 | 1.00 | 0.29 | 0.978 | Cl 68% |
| 54 | 3.19 to 3.50 | 1.06 | 0.26 | 0.977 | Cl 69% |
| 55 | 3.23 to 3.55 | 1.11 | 0.28 | 0.976 | Cl 68% |
| 56 | 3.27 to 3.60 | 1.08 | 0.23 | 0.975 | Cl 69% |
| 57 | 3.35 to 3.66 | 1.05 | 0.24 | 0.974 | Cl 69% |
| 58 | 3.45 to 3.77 | 1.16 | 0.34 | 0.973 | Cl 69% |
| 59 | 3.51 to 3.83 | 1.15 | 0.26 | 0.972 | Cl 70% |
| 60 | 3.54 to 3.87 | 1.13 | 0.22 | 0.971 | Cl 69% |
| 61 | 3.60 to 3.93 | 1.12 | 0.23 | 0.970 | Cl 68% |
| 62 | 3.66 to 3.98 | 1.21 | 0.21 | 0.969 | Cl 67% |
| 63 | 3.73 to 4.03 | 1.21 | 0.23 | 0.968 | Cl 66% |
| 64 | 3.81 to 4.08 | 1.15 | 0.23 | 0.967 | Cl 68% |
| 65 | 3.83 to 4.12 | 1.24 | 0.28 | 0.966 | Cl 66% |
| 66 | 3.87 to 4.20 | 1.18 | 0.37 | 0.965 | Cl 66% |
| 67 | 4.00 to 4.29 | 1.08 | 0.27 | 0.964 | Cl 66% |
| 68 | 4.14 to 4.35 | 1.14 | 0.26 | 0.963 | Cl 67% |
| 69 | 4.21 to 4.40 | 1.25 | 0.21 | 0.962 | Cl 66% |
| 70 | 4.26 to 4.44 | 1.21 | 0.19 | 0.960 | Cl 64% |
| 71 | 4.37 to 4.50 | 1.36 | 0.20 | 0.959 | Cl 67% |
| 72 | 4.42 to 4.56 | 1.30 | 0.21 | 0.958 | Cl 69% |
| 73 | 4.47 to 4.62 | 1.30 | 0.23 | 0.957 | Cl 69% |
| 74 | 4.54 to 4.66 | 1.14 | 0.15 | 0.956 | Cl 73% |
| 75 | 4.63 to 4.75 | 1.10 | 0.13 | 0.955 | Cl 72% |
| 76 | 4.68 to 4.78 | 1.12 | 0.15 | 0.954 | Cl 75% |
| 77 | 4.70 to 4.84 | 1.13 | 0.13 | 0.953 | Cl 77% |
| 78 | 4.75 to 4.89 | 1.14 | 0.13 | 0.952 | Cl 80% |
| 79 | 4.84 to 4.94 | 1.14 | 0.09 | 0.951 | Cl 79% |
| 80 | 4.89 to 5.00 | 1.11 | 0.10 | 0.949 | Cl 81% |
| 81 | 4.94 to 5.06 | 1.13 | 0.10 | 0.948 | Cl 82% |
| 82 | 4.97 to 5.12 | 1.15 | 0.11 | 0.947 | Cl 81% |
| 83 | 5.00 to 5.16 | 1.17 | 0.12 | 0.946 | Cl 82% |
| 84 | 5.06 to 5.26 | 1.19 | 0.11 | 0.945 | Cl 78% |
| 85 | 5.11 to 5.33 | 1.23 | 0.12 | 0.944 | Cl 76% |
| 86 | 5.14 to 5.34 | 1.25 | 0.13 | 0.943 | Cl 75% |
| 87 | 5.16 to 5.40 | 1.20 | 0.14 | 0.942 | Cl 75% |
| 88 | 5.22 to 5.45 | 1.27 | 0.15 | 0.941 | Cl 72% |
| 89 | 5.27 to 5.59 | 1.25 | 0.19 | 0.940 | Cl 73% |
| 90 | 5.32 to 5.65 | 1.22 | 0.20 | 0.939 | Cl 73% |
| 91 | 5.36 to 5.67 | 1.17 | 0.21 | 0.938 | Cl 72% |
| 92 | 5.40 to 5.73 | 1.23 | 0.24 | 0.937 | Cl 70% |
| 93 | 5.44 to 5.83 | 1.19 | 0.28 | 0.935 | Cl 69% |
| 94 | 5.50 to 5.90 | 1.10 | 0.23 | 0.934 | Cl 71% |
| 95 | 5.56 to 5.95 | 1.07 | 0.22 | 0.932 | Cl 69% |
| 96 | 5.62 to 6.02 | 1.17 | 0.21 | 0.930 | Cl 67% |
| 97 | 5.68 to 6.08 | 1.07 | 0.18 | 0.928 | Cl 66% |
| 98 | 5.78 to 6.18 | 1.14 | 0.12 | 0.927 | Cl 65% |
| 99 | 5.92 to 6.25 | 1.16 | 0.12 | 0.925 | Cl 63% |
| 100 | 6.02 to 6.29 | 1.11 | 0.14 | 0.923 | Cl 62% |
| 101 | 6.10 to 6.34 | 1.07 | 0.11 | 0.922 | Cl 62% |
| 102 | 6.16 to 6.41 | 1.06 | 0.10 | 0.920 | Cl 62% |
| 103 | 6.25 to 6.45 | 1.09 | 0.11 | 0.919 | Cl 62% |
| 104 | 6.31 to 6.52 | 1.09 | 0.10 | 0.917 | Cl 62% |
| 105 | 6.37 to 6.60 | 1.09 | 0.13 | 0.915 | Cl 60% |
| 106 | 6.48 to 6.68 | 1.15 | 0.09 | 0.913 | Cl 53% |
| 107 | 6.57 to 6.77 | 1.21 | 0.10 | 0.911 | Ca 49% |
| 108 | 6.62 to 6.82 | 1.23 | 0.10 | 0.909 | Cl 52% |
| 109 | 6.69 to 6.89 | 1.37 | 0.09 | 0.907 | Cl 49% |
| 110 | 6.78 to 6.93 | 1.37 | 0.08 | 0.906 | Ca 50% |
| 111 | 6.80 to 6.96 | 1.34 | 0.10 | 0.905 | Cl 49% |
| 112 | 6.85 to 6.99 | 1.37 | 0.08 | 0.904 | Ca 49% |
| 113 | 6.89 to 7.04 | 1.34 | 0.10 | 0.903 | Ca 50% |
| 114 | 6.94 to 7.09 | 1.35 | 0.14 | 0.901 | Cl 49% |
| 115 | 6.99 to 7.13 | 1.30 | 0.13 | 0.900 | Cl 49% |
| 116 | 7.01 to 7.18 | 1.31 | 0.13 | 0.899 | Cl 51% |
| 117 | 7.06 to 7.23 | 1.36 | 0.12 | 0.898 | Cl 51% |
| 118 | 7.11 to 7.27 | 1.37 | 0.12 | 0.896 | Cl 51% |
| 119 | 7.17 to 7.32 | 1.44 | 0.11 | 0.895 | Cl 53% |
| 120 | 7.24 to 7.36 | 1.38 | 0.10 | 0.894 | Cl 52% |
| 121 | 7.29 to 7.42 | 1.38 | 0.12 | 0.892 | Cl 53% |
| 122 | 7.32 to 7.51 | 1.37 | 0.13 | 0.891 | Cl 53% |
| 123 | 7.37 to 7.59 | 1.34 | 0.13 | 0.889 | Cl 56% |
| 124 | 7.44 to 7.62 | 1.31 | 0.13 | 0.888 | Cl 59% |
| 125 | 7.48 to 7.67 | 1.34 | 0.12 | 0.886 | Cl 57% |
| 126 | 7.54 to 7.71 | 1.36 | 0.11 | 0.885 | Cl 56% |
| 127 | 7.60 to 7.77 | 1.33 | 0.09 | 0.883 | Cl 54% |
| 128 | 7.67 to 7.84 | 1.26 | 0.10 | 0.881 | Cl 52% |
| 129 | 7.73 to 7.91 | 1.26 | 0.09 | 0.879 | Cl 50% |
| 130 | 7.79 to 8.04 | 1.21 | 0.10 | 0.876 | Cl 50% |
| 131 | 7.85 to 8.11 | 1.23 | 0.09 | 0.874 | Cl 52% |
| 132 | 7.90 to 8.28 | 1.13 | 0.09 | 0.871 | Cl 50% |
| 133 | 7.98 to 8.44 | 1.05 | 0.08 | 0.868 | Cl 47% |
| 134 | 8.04 to 8.58 | 1.03 | 0.08 | 0.865 | Cl 48% |
| 135 | 8.11 to 8.65 | 1.05 | 0.06 | 0.862 | Cl 49% |
| 136 | 8.19 to 8.88 | 1.00 | 0.05 | 0.857 | Ca 50% |
| 137 | 8.26 to 9.17 | 0.90 | 0.05 | 0.849 | Ca 52% |
| 138 | 8.34 to 9.87 | 0.96 | 0.03 | 0.839 | Ca 53% |

#### Expansion to first order

Warming at a fixed cell builds up a thermal pressure, positive in compression, whose slope with temperature is Σ c·γᵢ/V over the modes, where c is a mode's heat capacity. Letting the cell yield turns that into α = S·Σ c·γ/V. At 300 K, Cv = 2.8502 k per atom and V = 26.479 Å³ per atom, so Cv/V = 1.4861 MPa/K.

| Direction | γ, weighted by heat capacity | Thermal pressure's slope (MPa/K) | α (10⁻⁶/K) |
| --- | --- | --- | --- |
| xx | 0.738 | 1.096 | −2.06 |
| yy | 0.902 | 1.340 | 23.19 |
| zz | 0.978 | 1.453 | 28.89 |
| yz | 0.150 | 0.222 | 21.02 |
| xz | 0.010 | 0.014 | 3.17 |
| xy | 0.019 | 0.028 | 2.24 |

The first three add up to a volume coefficient of 50.0×10⁻⁶/K, and the shears are engineering strains. The tensor's principal values are −2.2, 15.1, 37.0×10⁻⁶/K. Zero-point motion alone swells the static cell by 0.68% in volume. The heat capacity at constant pressure adds T·V·α·C·α, which is 0.0435 k per atom at 300 K.

| T (K) | γ = αBV/Cv | α along a (10⁻⁶/K) | along b | along c | α volume | Volume over the static one (%) | Cp (J/(K mol of atoms)) |
| --- | --- | --- | --- | --- | --- | --- | --- |
| 30 | 0.375 | −10.70 | 3.70 | 13.27 | 4.46 | 0.681 | 4.928 |
| 40 | 0.481 | −11.85 | 6.20 | 16.03 | 8.36 | 0.688 | 7.208 |
| 50 | 0.571 | −12.02 | 8.70 | 18.36 | 12.88 | 0.698 | 9.362 |
| 75 | 0.712 | −10.36 | 13.74 | 22.75 | 23.84 | 0.745 | 13.916 |
| 100 | 0.780 | −8.14 | 17.01 | 25.61 | 32.16 | 0.815 | 17.142 |
| 125 | 0.816 | −6.35 | 19.08 | 27.46 | 37.85 | 0.903 | 19.311 |
| 150 | 0.837 | −5.06 | 20.43 | 28.68 | 41.70 | 1.003 | 20.778 |
| 200 | 0.859 | −3.45 | 21.95 | 30.08 | 46.24 | 1.224 | 22.525 |
| 250 | 0.869 | −2.58 | 22.74 | 30.81 | 48.63 | 1.462 | 23.477 |
| 300 | 0.875 | −2.07 | 23.19 | 31.23 | 50.01 | 1.709 | 24.059 |
| 350 | 0.878 | −1.74 | 23.47 | 31.50 | 50.88 | 1.961 | 24.449 |
| 400 | 0.880 | −1.52 | 23.66 | 31.67 | 51.46 | 2.217 | 24.732 |
| 450 | 0.882 | −1.37 | 23.79 | 31.79 | 51.86 | 2.475 | 24.950 |
| 500 | 0.883 | −1.26 | 23.88 | 31.88 | 52.15 | 2.736 | 25.127 |
| 600 | 0.884 | −1.12 | 24.00 | 32.00 | 52.53 | 3.259 | 25.406 |
| 700 | 0.885 | −1.03 | 24.08 | 32.07 | 52.77 | 3.786 | 25.629 |
| 800 | 0.886 | −0.97 | 24.13 | 32.11 | 52.92 | 4.314 | 25.822 |

Under 30 K the mesh is too coarse for the few modes that count. By 900 K the strain from warming has passed 1.7% in the mean or 3% in one direction, and a theory of first order gives no value.

#### The quasi-harmonic approximation over volume

At each of these volumes the cell's shape and the atoms were relaxed in the static potential, and the phonons were calculated again. Energies are in meV per atom, the static one being measured from the static minimum.

| Change (%) | Volume (Å³/atom) | Static energy | Static pressure (GPa) | Lowest mode (THz) | Mean (THz) | Phonons' free energy at 0 K | 300 K | 600 K | 900 K | In the fit |
| --- | --- | --- | --- | --- | --- | --- | --- | --- | --- | --- |
| −3.5 | 25.553 | 2.54 | 0.832 | 0.44i | 4.553 | 28.24 | −36.27 | −183.20 | −369.96 | no |
| −2.0 | 25.950 | 0.85 | 0.511 | 0.14 | 4.501 | 27.92 | −37.46 | −185.59 | −373.61 | yes |
| −1.0 | 26.214 | 0.21 | 0.259 | 0.15 | 4.460 | 27.67 | −38.05 | −186.72 | −375.28 | yes |
| 0.0 | 26.479 | 0.00 | 0.000 | 0.16 | 4.415 | 27.39 | −38.71 | −187.98 | −377.15 | yes |
| 1.0 | 26.744 | 0.21 | −0.258 | 0.16 | 4.366 | 27.08 | −39.52 | −189.53 | −379.46 | yes |
| 2.0 | 27.009 | 0.85 | −0.505 | 0.17 | 4.318 | 26.79 | −40.39 | −191.20 | −381.94 | yes |
| 3.5 | 27.406 | 2.52 | −0.837 | 0.17 | 4.255 | 26.39 | −41.27 | −192.87 | −384.42 | yes |
| 5.0 | 27.803 | 4.98 | −1.142 | 0.15i | 4.191 | 26.00 | −42.30 | −194.79 | −387.25 | no |
| 7.0 | 28.333 | 9.30 | −1.448 | 0.15 | 4.130 | 25.62 | −43.23 | −196.60 | −389.98 | no |
| 9.5 | 28.995 | 15.93 | −1.797 | 0.15 | 4.044 | 25.08 | −44.48 | −198.98 | −393.51 | no |

Modes that are imaginary or under 0.1 THz are left out of the sums, and take their entropy with them. So the fit uses the longest run of volumes round the static one in which a real lowest mode keeps a third of its frequency, the share that is left out changes by under 0.05%, the cell relaxed, and the results lie on smooth curves.

The static energy is fitted by a third-order Birch–Murnaghan curve, which gives the calculated pressures within 0.02 GPa, and the phonons' free energy by a parabola, which misses it at 300 K by at most 0.148 meV per atom. Their sum F is least at the equilibrium volume. There B = V·∂²F/∂V², α = (∂s/∂V)/B with s the entropy, and Cp = Cv + T·V·B·α².

| T (K) | Volume (Å³/atom) | B (GPa) | α volume (10⁻⁶/K) | The same to first order | Cp (J/(K mol of atoms)) |
| --- | --- | --- | --- | --- | --- |
| 0 | 26.6539 | 25.2 | 0.0 | 0.0 | 0.000 |
| 50 | 26.6593 | 25.2 | 13.1 | 12.9 | 9.425 |
| 75 | 26.6717 | 25.1 | 24.3 | 23.8 | 13.996 |
| 100 | 26.6910 | 25.1 | 32.8 | 32.2 | 17.219 |
| 125 | 26.7150 | 25.0 | 38.7 | 37.9 | 19.378 |
| 150 | 26.7423 | 24.9 | 42.8 | 41.7 | 20.833 |
| 200 | 26.8035 | 24.7 | 47.9 | 46.2 | 22.561 |
| 250 | 26.8701 | 24.5 | 50.9 | 48.6 | 23.501 |
| 300 | 26.9400 | 24.2 | 53.0 | 50.0 | 24.075 |
| 350 | 27.0125 | 24.0 | 54.5 | 50.9 | 24.462 |
| 400 | 27.0871 | 23.8 | 55.8 | 51.5 | 24.745 |
| 450 | 27.1636 | 23.5 | 57.0 | 51.9 | 24.967 |
| 500 | 27.2419 | 23.3 | 58.0 | 52.2 | 25.152 |
| 600 | 27.4032 | 22.8 | 60.0 | 52.5 | 25.458 |

By 700 K the least free energy has left the volumes in the fit, and no value is given.

#### Error bars

The first-order calculation was repeated with a supercell of 690 atoms, a mesh of 8×8×2 and strains of ±1.0%. Its lowest mode is 0.23 THz. At 300 K the two runs give the following.

| Run | α along a (10⁻⁶/K) | along b | along c | α volume | γ = αBV/Cv | Static B (GPa) | Cp (J/(K mol of atoms)) | Entropy (J/(K mol of atoms)) |
| --- | --- | --- | --- | --- | --- | --- | --- | --- |
| Main | −2.07 | 23.19 | 31.23 | 50.01 | 0.87 | 25.99 | 24.06 | 38.69 |
| Repeated | 5.83 | 19.44 | 27.70 | 51.58 | 0.90 | 25.88 | 24.05 | 38.69 |

The fit over volume was repeated without an outer volume.

| Fit | B (GPa) | α volume (10⁻⁶/K) |
| --- | --- | --- |
| All volumes | 24.23 | 52.99 |
| Without the smallest | 26.64 | 47.92 |

| Value | Source | Arithmetic | Change |
| --- | --- | --- | --- |
| Volume expansion, first order (10⁻⁶/K) | supercell, mesh and strain | 51.58 − 50.01 | 1.57 |
| Volume expansion, first order (10⁻⁶/K) | the two theories | 52.99 − 50.01 | 2.98 |
| Volume expansion, quasi-harmonic over volume (10⁻⁶/K) | the two theories | 50.01 − 52.99 | −2.98 |
| Volume expansion, quasi-harmonic over volume (10⁻⁶/K) | the fit's range | 47.92 − 52.99 | −5.07 |
| Grüneisen parameter, αBV/Cv | supercell, mesh and strain | 0.90 − 0.87 | 0.03 |
| Grüneisen parameter, αBV/Cv | the two theories | 2.98 × 0.0175, which is BV/Cv in 10⁶ K | 0.05 |
| Cp (J/(K mol of atoms)) | supercell, mesh and strain | 24.05 − 24.06 | −0.01 |
| Cp (J/(K mol of atoms)) | the expansion's bar | 2 × 3.37/54.33 × 0.36, which is Cp − Cv; 54.33 is the sum of the principal expansions without their signs | 0.04 |
| Vibrational entropy (J/(K mol of atoms)) | supercell, mesh and strain | 38.69 − 38.69 | 0.00 |
| Static bulk modulus (GPa) | supercell, mesh and strain | 25.88 − 25.99 | −0.11 |
| Bulk modulus, quasi-harmonic over volume (GPa) | the fit's range | 26.64 − 24.23 | 2.41 |

A value's bar is the root of the sum of the squares of its changes, and at least one in the last place that is printed.

### The polymorph's values

| At 300 K | Value | Error bar | The bar covers | Spread among orderings |
| --- | --- | --- | --- | --- |
| Volume expansion, first order (10⁻⁶/K) | 44.7 | ±12.8 | supercell, mesh and strain; the two theories | 2.7 |
| Volume expansion, quasi-harmonic over volume (10⁻⁶/K) | 56.4 | ±12.4 | the two theories; the fit's range | 1.8 |
| Grüneisen parameter, αBV/Cv | 0.86 | ±0.25 | supercell, mesh and strain; the two theories | 0.01 |
| Cp (J/(K mol of atoms)) | 24.01 | ±0.17 | supercell, mesh and strain; the expansion's bar | 0.03 |
| Vibrational entropy (J/(K mol of atoms)) | 38.58 | ±0.02 | supercell, mesh and strain | 0.05 |
| Static bulk modulus (GPa) | 28.4 | ±0.1 | supercell, mesh and strain | 1.3 |
| Bulk modulus, quasi-harmonic over volume (GPa) | 25.1 | ±0.8 | the fit's range | 0.4 |
| Cp (J/(g K)) | 0.541 | ±0.004 | supercell, mesh and strain; the expansion's bar | 0.001 |
| Debye temperature of the hot limit, from the mean square frequency (K) | 309 | not calculated | nothing | 0 |

The linear expansion of ordering F2-1 at 300 K, to first order and in 10⁻⁶/K, is:

| Run | Along a | Along b | Along c | Least principal value | Middle | Greatest |
| --- | --- | --- | --- | --- | --- | --- |
| Main | 19.8 | 12.7 | 7.9 | −2.0 | 19.3 | 26.1 |
| Repeated with other settings | 12.9 | 13.8 | 28.1 | −9.2 | 12.0 | 46.6 |

As a test, six supercells were drawn from the harmonic phonons' own distribution of displacements, with zero-point motion. This is the rms force that the harmonic constants miss in them, as a share of the whole, at the first of 100, 300 and 600 K where it passes 40%. The test's supercell is smaller than the phonons', and has harmonic constants of its own. A large share need not shift an element's mean frequency much.

| T (K) | All atoms of ordering F2-1 | Na | Cl | K | Ca | Ag | Hg |
| --- | --- | --- | --- | --- | --- | --- | --- |
| 300 | 37% | 39% | 36% | 48% | 31% | 57% | 52% |
| 600 | 61% | 55% | 57% | 68% | 42% | 87% | 77% |

| T (K) | All atoms of ordering F2-98 | K | Hg | Na | Ag | Ca | Cl |
| --- | --- | --- | --- | --- | --- | --- | --- |
| 100 | 24% | 26% | 51% | 27% | 44% | 21% | 22% |
| 300 | 46% | 40% | 82% | 41% | 75% | 31% | 38% |

Each error bar is the weighted mean of the orderings' own. No bar covers anharmonicity beyond the quasi-harmonic level or the functional's error. The two runs' linear values differ by over half of their range, so the anisotropy isn't resolved. The potential has no spins, so magnetic order, its heat capacity and its coupling to the lattice are left out. In ordering F2-1 61% of the rms force at 600 K isn't harmonic, so its values at that temperature and above are rough. For Ag in ordering F2-1 57% of the rms force isn't harmonic at 300 K, so that element's motion is rough from there. In ordering F2-98 46% of the rms force at 300 K isn't harmonic, so its values at that temperature and above are rough. For Hg in ordering F2-98 51% of the rms force isn't harmonic at 100 K, so that element's motion is rough from there. No separate long-range electric term is added to the phonons, so the splitting of longitudinal from transverse optical modes is missing at Γ and rough near it. Values above room temperature assume that the phase survives. The electrons' heat capacity is left out.

The route over volume fits a parabola to the phonons' free energy and entropy. On the same volumes, other polynomials give:

| T (K) | Fit | Volume expansion (10⁻⁶/K) | Bulk modulus (GPa) |
| --- | --- | --- | --- |
| 300 | Parabola, as above | 56.4 | 25.1 |
| 300 | Cubic | 52.8 | 26.8 |
| 300 | Quartic | 52.2 | 28.1 |
| 600 | Parabola, as above | 65.3 | 22.9 |
| 600 | Cubic | 56.7 | 28.5 |
| 600 | Quartic | 49.4 | 36.2 |

So these quasi-harmonic values hang on the fit's order, which no bar covers. The higher orders also follow the noise more, so they don't replace the parabola's.

## Thermal conductivity of the lattice of polymorph F2

The phonons here are calculated in the learned interatomic potential that was used for the structure search.

Phonons carry heat in two ways. Each mode travels as a particle until it is scattered, which gives κ = Σ c·v·v·τ/V from its heat capacity c, group velocity v and lifetime τ. Where branches lie closer together than their widths, heat also passes between them like a wave. That second part, the coherence, comes from the terms of the Green–Kubo formula that join two different branches at one wave vector, each weighted by a Lorentzian of their difference in frequency with the sum of their widths. It is negligible in simple crystals, but its share grows with temperature, and it can dominate in large or soft cells. Both need the modes' widths, and so the cubic part of the energy.

Polymorph F2 is an ensemble of orderings. The values are for ordering F2-1 (P1, 46 atoms) and ordering F2-98 (P1, 46 atoms), which stand for 61% and 16% of its weight at 300 K, each for itself and for any uncalculated orderings that are assigned to it. Its values are their averages with those weights, scaled to add up to one, at every temperature, and a spread is their weighted standard deviation. Each is a periodic ordering, so disorder within a crystal isn't included.

### Ordering F2-1

The structure (46 atoms in the primitive cell) is at rest in the potential, and its harmonic constants come from a supercell of 1610 atoms.

#### How anharmonic it is

Six supercells were drawn at each temperature from the harmonic phonons' own distribution of displacements, with zero-point motion and without modes under 0.3 THz. The measure is the rms of the force that the harmonic constants miss, over the rms of the whole force. The test's supercell is smaller than the phonons', and has harmonic constants of its own. Perturbation theory is taken here to be rough where that passes 0.4.

| T (K) | All atoms | Na | Cl | K | Ca | Ag | Hg |
| --- | --- | --- | --- | --- | --- | --- | --- |
| 100 | 0.219 | 0.240 | 0.210 | 0.257 | 0.204 | 0.355 | 0.299 |
| 300 | 0.372 | 0.388 | 0.359 | 0.476 | 0.311 | 0.574 | 0.525 |
| 600 | 0.614 | 0.555 | 0.570 | 0.683 | 0.422 | 0.875 | 0.774 |

#### Third-order force constants

Each atom of the primitive cell was moved by ±0.03 Å along each axis, together with each atom within 6.47 Å of it, in a supercell of 184 atoms. That took 72,936 supercells. From the force F on a third atom, Φ = −[F(+,+) − F(+,−) − F(−,+) + F(−,−)]/(4h²), where h is the step. The constants were kept for the 46,822 ordered sets of three atoms, the first in the primitive cell, that all lie within that range of one another. They should not depend on the order of the three, and averaging over the orders changed them by 3.43%. They should also sum to zero over any one atom, since moving the whole crystal costs nothing. The cut-off breaks that rule slightly, and restoring it changed them by 1.37%.

#### Widths

A mode decays into two others, or merges with one, at a rate given by the golden rule, and its width is that rate over 2π. The sum runs over a mesh of 126 wave vectors, of which 64 are distinct, with tetrahedra for the conservation of energy. Natural isotopes add a width that doesn't depend on temperature. Widths here are full widths in THz, and a lifetime is τ = 1/(2π × width). These are the optical modes at Γ. The rule fails for a mode that is wider than its frequency, and overstates the isotopes' width in a flat branch. No separate long-range electric term is added to the phonons, so the splitting of longitudinal from transverse optical modes is missing at Γ and rough near it.

| Mode | THz | Width at 100 K | 300 K | 600 K | From isotopes | Lifetime at 300 K (ps) |
| --- | --- | --- | --- | --- | --- | --- |
| 4 | 0.55 | 0.0466 | 0.1488 | 0.2997 | 0.0000 | 1.07 |
| 5 | 0.57 | 0.0196 | 0.0638 | 0.1286 | 0.0002 | 2.49 |
| 6 | 0.66 | 0.0140 | 0.0465 | 0.0941 | 0.0000 | 3.42 |
| 7 | 0.81 | 0.0120 | 0.0405 | 0.0821 | 0.0000 | 3.92 |
| 8 | 0.88 | 0.0216 | 0.0720 | 0.1456 | 0.0001 | 2.21 |
| 9 | 0.99 | 0.0237 | 0.0802 | 0.1626 | 0.0001 | 1.98 |
| 10 | 1.04 | 0.0602 | 0.1942 | 0.3914 | 0.0001 | 0.819 |
| 11 | 1.11 | 0.0728 | 0.2327 | 0.4685 | 0.0002 | 0.683 |
| 12 | 1.15 | 0.0216 | 0.0723 | 0.1463 | 0.0001 | 2.20 |
| 13 | 1.23 | 0.0393 | 0.1278 | 0.2579 | 0.0001 | 1.24 |
| 14 | 1.31 | 0.0473 | 0.1552 | 0.3132 | 0.0003 | 1.02 |
| 15 | 1.33 | 0.0452 | 0.1461 | 0.2946 | 0.0002 | 1.09 |
| 16 | 1.40 | 0.0520 | 0.1706 | 0.3445 | 0.0004 | 0.931 |
| 17 | 1.45 | 0.0425 | 0.1367 | 0.2755 | 0.0003 | 1.16 |
| 18 | 1.49 | 0.0252 | 0.0828 | 0.1672 | 0.0006 | 1.91 |
| 19 | 1.57 | 0.0405 | 0.1350 | 0.2731 | 0.0008 | 1.17 |
| 20 | 1.64 | 0.0512 | 0.1649 | 0.3324 | 0.0010 | 0.959 |
| 21 | 1.67 | 0.0541 | 0.1748 | 0.3526 | 0.0005 | 0.908 |
| 22 | 1.76 | 0.0325 | 0.1105 | 0.2239 | 0.0009 | 1.43 |
| 23 | 1.80 | 0.0757 | 0.2430 | 0.4895 | 0.0006 | 0.653 |
| 24 | 1.85 | 0.0989 | 0.3100 | 0.6230 | 0.0007 | 0.512 |
| 25 | 1.90 | 0.0689 | 0.2228 | 0.4494 | 0.0018 | 0.709 |
| 26 | 1.99 | 0.1021 | 0.3218 | 0.6471 | 0.0008 | 0.493 |
| 27 | 2.02 | 0.0820 | 0.2637 | 0.5315 | 0.0008 | 0.602 |
| 28 | 2.11 | 0.1104 | 0.3425 | 0.6876 | 0.0009 | 0.464 |
| 29 | 2.13 | 0.1234 | 0.3869 | 0.7776 | 0.0012 | 0.410 |
| 30 | 2.17 | 0.0873 | 0.2770 | 0.5576 | 0.0007 | 0.573 |
| 31 | 2.30 | 0.0659 | 0.2098 | 0.4226 | 0.0009 | 0.755 |
| 32 | 2.34 | 0.0976 | 0.3043 | 0.6114 | 0.0011 | 0.521 |
| 33 | 2.37 | 0.0649 | 0.2060 | 0.4147 | 0.0011 | 0.769 |
| 34 | 2.40 | 0.0980 | 0.3081 | 0.6196 | 0.0010 | 0.515 |
| 35 | 2.45 | 0.1302 | 0.4110 | 0.8267 | 0.0015 | 0.386 |
| 36 | 2.51 | 0.1487 | 0.4555 | 0.9134 | 0.0014 | 0.348 |
| 37 | 2.55 | 0.1003 | 0.3117 | 0.6260 | 0.0012 | 0.509 |
| 38 | 2.63 | 0.0477 | 0.1563 | 0.3160 | 0.0019 | 1.01 |
| 39 | 2.66 | 0.0419 | 0.1377 | 0.2785 | 0.0024 | 1.14 |
| 40 | 2.68 | 0.1413 | 0.4315 | 0.8652 | 0.0016 | 0.367 |
| 41 | 2.76 | 0.1160 | 0.3618 | 0.7271 | 0.0016 | 0.438 |
| 42 | 2.78 | 0.0783 | 0.2510 | 0.5059 | 0.0016 | 0.630 |
| 43 | 2.81 | 0.0738 | 0.2341 | 0.4715 | 0.0019 | 0.674 |
| 44 | 2.82 | 0.0596 | 0.1895 | 0.3818 | 0.0018 | 0.832 |
| 45 | 2.86 | 0.1113 | 0.3429 | 0.6882 | 0.0007 | 0.463 |
| 46 | 2.88 | 0.0762 | 0.2415 | 0.4862 | 0.0030 | 0.651 |
| 47 | 2.93 | 0.0642 | 0.2044 | 0.4118 | 0.0023 | 0.770 |
| 48 | 2.95 | 0.0442 | 0.1432 | 0.2891 | 0.0018 | 1.10 |
| 49 | 3.00 | 0.1275 | 0.3946 | 0.7924 | 0.0017 | 0.402 |
| 50 | 3.06 | 0.0893 | 0.2787 | 0.5602 | 0.0023 | 0.566 |
| 51 | 3.09 | 0.0659 | 0.2063 | 0.4148 | 0.0024 | 0.763 |
| 52 | 3.10 | 0.1111 | 0.3435 | 0.6897 | 0.0021 | 0.461 |
| 53 | 3.15 | 0.0761 | 0.2397 | 0.4822 | 0.0018 | 0.659 |
| 54 | 3.22 | 0.1246 | 0.3893 | 0.7825 | 0.0024 | 0.406 |
| 55 | 3.28 | 0.0687 | 0.2158 | 0.4343 | 0.0017 | 0.732 |
| 56 | 3.32 | 0.1079 | 0.3336 | 0.6697 | 0.0025 | 0.474 |
| 57 | 3.35 | 0.0712 | 0.2297 | 0.4633 | 0.0012 | 0.689 |
| 58 | 3.40 | 0.0894 | 0.2796 | 0.5621 | 0.0017 | 0.566 |
| 59 | 3.44 | 0.0811 | 0.2537 | 0.5102 | 0.0013 | 0.624 |
| 60 | 3.46 | 0.0464 | 0.1482 | 0.2988 | 0.0016 | 1.06 |
| 61 | 3.58 | 0.0628 | 0.1998 | 0.4026 | 0.0022 | 0.788 |
| 62 | 3.60 | 0.0464 | 0.1467 | 0.2955 | 0.0023 | 1.07 |
| 63 | 3.70 | 0.1324 | 0.4080 | 0.8191 | 0.0021 | 0.388 |
| 64 | 3.71 | 0.0988 | 0.3022 | 0.6061 | 0.0032 | 0.521 |
| 65 | 3.77 | 0.1058 | 0.3245 | 0.6510 | 0.0038 | 0.485 |
| 66 | 3.84 | 0.0949 | 0.2970 | 0.5974 | 0.0022 | 0.532 |
| 67 | 3.92 | 0.1037 | 0.3264 | 0.6569 | 0.0029 | 0.483 |
| 68 | 3.98 | 0.1145 | 0.3517 | 0.7060 | 0.0039 | 0.447 |
| 69 | 4.02 | 0.1676 | 0.5059 | 1.0131 | 0.0024 | 0.313 |
| 70 | 4.15 | 0.2105 | 0.6355 | 1.2727 | 0.0041 | 0.249 |
| 71 | 4.21 | 0.1869 | 0.5640 | 1.1295 | 0.0040 | 0.280 |
| 72 | 4.27 | 0.1615 | 0.4892 | 0.9803 | 0.0029 | 0.323 |
| 73 | 4.39 | 0.1455 | 0.4448 | 0.8922 | 0.0033 | 0.355 |
| 74 | 4.60 | 0.1168 | 0.3490 | 0.6984 | 0.0080 | 0.446 |
| 75 | 4.67 | 0.1589 | 0.4813 | 0.9645 | 0.0056 | 0.327 |
| 76 | 4.72 | 0.2231 | 0.6617 | 1.3228 | 0.0070 | 0.238 |
| 77 | 4.73 | 0.0869 | 0.2664 | 0.5347 | 0.0028 | 0.591 |
| 78 | 4.80 | 0.0880 | 0.2701 | 0.5422 | 0.0129 | 0.562 |
| 79 | 4.86 | 0.0995 | 0.3009 | 0.6032 | 0.0164 | 0.502 |
| 80 | 4.95 | 0.0760 | 0.2361 | 0.4747 | 0.0081 | 0.652 |
| 81 | 4.99 | 0.1708 | 0.5067 | 1.0130 | 0.0070 | 0.310 |
| 82 | 5.05 | 0.0820 | 0.2490 | 0.4995 | 0.0134 | 0.606 |
| 83 | 5.08 | 0.1197 | 0.3524 | 0.7041 | 0.0147 | 0.434 |
| 84 | 5.13 | 0.1096 | 0.3275 | 0.6555 | 0.0078 | 0.475 |
| 85 | 5.19 | 0.1512 | 0.4442 | 0.8873 | 0.0113 | 0.349 |
| 86 | 5.26 | 0.0881 | 0.2616 | 0.5233 | 0.0058 | 0.595 |
| 87 | 5.36 | 0.0987 | 0.2901 | 0.5796 | 0.0068 | 0.536 |
| 88 | 5.40 | 0.0769 | 0.2328 | 0.4667 | 0.0099 | 0.656 |
| 89 | 5.47 | 0.1248 | 0.3656 | 0.7300 | 0.0076 | 0.427 |
| 90 | 5.52 | 0.1868 | 0.5426 | 1.0823 | 0.0094 | 0.288 |
| 91 | 5.56 | 0.0554 | 0.1720 | 0.3459 | 0.0105 | 0.872 |
| 92 | 5.72 | 0.1326 | 0.3799 | 0.7568 | 0.0087 | 0.410 |
| 93 | 5.74 | 0.0529 | 0.1648 | 0.3315 | 0.0055 | 0.934 |
| 94 | 5.85 | 0.0714 | 0.2126 | 0.4255 | 0.0037 | 0.736 |
| 95 | 5.94 | 0.0961 | 0.2743 | 0.5462 | 0.0063 | 0.567 |
| 96 | 5.95 | 0.0694 | 0.2044 | 0.4085 | 0.0080 | 0.749 |
| 97 | 6.08 | 0.1301 | 0.3676 | 0.7310 | 0.0072 | 0.425 |
| 98 | 6.14 | 0.1731 | 0.4977 | 0.9915 | 0.0122 | 0.312 |
| 99 | 6.30 | 0.0707 | 0.2059 | 0.4110 | 0.0059 | 0.751 |
| 100 | 6.40 | 0.1360 | 0.3813 | 0.7576 | 0.0045 | 0.413 |
| 101 | 6.48 | 0.0632 | 0.1795 | 0.3573 | 0.0036 | 0.869 |
| 102 | 6.51 | 0.0850 | 0.2416 | 0.4808 | 0.0035 | 0.649 |
| 103 | 6.61 | 0.0727 | 0.2062 | 0.4104 | 0.0022 | 0.764 |
| 104 | 6.63 | 0.1015 | 0.2826 | 0.5612 | 0.0121 | 0.540 |
| 105 | 6.68 | 0.0883 | 0.2458 | 0.4880 | 0.0160 | 0.608 |
| 106 | 6.74 | 0.1279 | 0.3505 | 0.6946 | 0.0079 | 0.444 |
| 107 | 6.77 | 0.0853 | 0.2360 | 0.4683 | 0.0074 | 0.654 |
| 108 | 6.85 | 0.0777 | 0.2151 | 0.4269 | 0.0077 | 0.714 |
| 109 | 6.86 | 0.0864 | 0.2408 | 0.4782 | 0.0115 | 0.631 |
| 110 | 6.91 | 0.0823 | 0.2262 | 0.4486 | 0.0055 | 0.687 |
| 111 | 6.93 | 0.0855 | 0.2343 | 0.4645 | 0.0101 | 0.651 |
| 112 | 7.00 | 0.0801 | 0.2166 | 0.4287 | 0.0056 | 0.716 |
| 113 | 7.02 | 0.0810 | 0.2214 | 0.4388 | 0.0086 | 0.692 |
| 114 | 7.08 | 0.0713 | 0.1954 | 0.3873 | 0.0152 | 0.756 |
| 115 | 7.17 | 0.0702 | 0.1934 | 0.3835 | 0.0060 | 0.798 |
| 116 | 7.22 | 0.0813 | 0.2185 | 0.4321 | 0.0146 | 0.683 |
| 117 | 7.25 | 0.0665 | 0.1794 | 0.3550 | 0.0129 | 0.827 |
| 118 | 7.29 | 0.0569 | 0.1539 | 0.3047 | 0.0083 | 0.981 |
| 119 | 7.32 | 0.0601 | 0.1644 | 0.3258 | 0.0122 | 0.901 |
| 120 | 7.39 | 0.0553 | 0.1500 | 0.2970 | 0.0145 | 0.967 |
| 121 | 7.46 | 0.0607 | 0.1647 | 0.3261 | 0.0133 | 0.894 |
| 122 | 7.51 | 0.0827 | 0.2222 | 0.4393 | 0.0171 | 0.665 |
| 123 | 7.57 | 0.0640 | 0.1718 | 0.3396 | 0.0166 | 0.845 |
| 124 | 7.59 | 0.0640 | 0.1682 | 0.3317 | 0.0126 | 0.880 |
| 125 | 7.66 | 0.0560 | 0.1497 | 0.2957 | 0.0154 | 0.964 |
| 126 | 7.68 | 0.0763 | 0.2052 | 0.4056 | 0.0144 | 0.725 |
| 127 | 7.74 | 0.0714 | 0.1861 | 0.3667 | 0.0211 | 0.768 |
| 128 | 7.83 | 0.0610 | 0.1605 | 0.3165 | 0.0129 | 0.918 |
| 129 | 7.83 | 0.0737 | 0.1914 | 0.3769 | 0.0092 | 0.793 |
| 130 | 7.89 | 0.0668 | 0.1753 | 0.3457 | 0.0198 | 0.816 |
| 131 | 7.92 | 0.0832 | 0.2146 | 0.4221 | 0.0110 | 0.706 |
| 132 | 7.97 | 0.0655 | 0.1712 | 0.3374 | 0.0156 | 0.852 |
| 133 | 8.15 | 0.0674 | 0.1767 | 0.3482 | 0.0166 | 0.823 |
| 134 | 8.18 | 0.0770 | 0.1989 | 0.3914 | 0.0104 | 0.760 |
| 135 | 8.41 | 0.1075 | 0.2706 | 0.5306 | 0.0045 | 0.578 |
| 136 | 8.61 | 0.1223 | 0.3041 | 0.5954 | 0.0024 | 0.519 |
| 137 | 9.08 | 0.1221 | 0.2981 | 0.5820 | 0.0021 | 0.530 |
| 138 | 9.59 | 0.1241 | 0.2965 | 0.5770 | 0.0013 | 0.534 |

Over the whole mesh at 300 K, with the branches numbered by frequency and the means weighted by heat capacity:

| Branch | Mean THz | Heat capacity (kJ/(m³ K)) | Mean speed (km/s) | Mean width (THz) | Particle conductivity (mW/(m K)) |
| --- | --- | --- | --- | --- | --- |
| 1 | 0.55 | 11.2 | 0.374 | 0.0910 | 9.6 |
| 2 | 0.69 | 11.2 | 0.570 | 0.0861 | 13.8 |
| 3 | 0.76 | 11.2 | 0.448 | 0.1000 | 3.7 |
| 4 | 0.83 | 11.3 | 0.415 | 0.1025 | 2.3 |
| 5 | 0.94 | 11.3 | 0.440 | 0.1055 | 3.1 |
| 6 | 1.02 | 11.3 | 0.465 | 0.1564 | 2.2 |
| 7 | 1.10 | 11.3 | 0.511 | 0.1434 | 4.0 |
| 8 | 1.16 | 11.3 | 0.510 | 0.1570 | 2.0 |
| 9 | 1.22 | 11.3 | 0.477 | 0.1346 | 1.7 |
| 10 | 1.27 | 11.3 | 0.554 | 0.1411 | 2.2 |
| 11 | 1.32 | 11.3 | 0.509 | 0.1451 | 1.8 |
| 12 | 1.36 | 11.3 | 0.506 | 0.1546 | 1.4 |
| 13 | 1.42 | 11.3 | 0.491 | 0.1294 | 1.5 |
| 14 | 1.47 | 11.3 | 0.480 | 0.1535 | 1.5 |
| 15 | 1.52 | 11.2 | 0.430 | 0.1491 | 1.3 |
| 16 | 1.56 | 11.2 | 0.430 | 0.1473 | 1.2 |
| 17 | 1.60 | 11.2 | 0.437 | 0.1566 | 1.2 |
| 18 | 1.65 | 11.2 | 0.421 | 0.1521 | 1.0 |
| 19 | 1.70 | 11.2 | 0.400 | 0.1718 | 0.7 |
| 20 | 1.74 | 11.2 | 0.384 | 0.1679 | 0.7 |
| 21 | 1.78 | 11.2 | 0.381 | 0.1775 | 0.6 |
| 22 | 1.83 | 11.2 | 0.386 | 0.1737 | 0.8 |
| 23 | 1.88 | 11.2 | 0.421 | 0.1797 | 0.7 |
| 24 | 1.92 | 11.2 | 0.369 | 0.1753 | 0.7 |
| 25 | 1.96 | 11.2 | 0.389 | 0.1941 | 0.7 |
| 26 | 2.00 | 11.2 | 0.389 | 0.2054 | 0.6 |
| 27 | 2.05 | 11.2 | 0.312 | 0.2148 | 0.4 |
| 28 | 2.10 | 11.2 | 0.346 | 0.2420 | 0.4 |
| 29 | 2.15 | 11.2 | 0.349 | 0.2405 | 0.4 |
| 30 | 2.20 | 11.2 | 0.344 | 0.2713 | 0.3 |
| 31 | 2.25 | 11.2 | 0.288 | 0.2564 | 0.3 |
| 32 | 2.30 | 11.2 | 0.300 | 0.2503 | 0.3 |
| 33 | 2.34 | 11.2 | 0.355 | 0.2499 | 0.4 |
| 34 | 2.38 | 11.2 | 0.330 | 0.2433 | 0.3 |
| 35 | 2.43 | 11.2 | 0.303 | 0.2331 | 0.3 |
| 36 | 2.48 | 11.2 | 0.319 | 0.2251 | 0.3 |
| 37 | 2.52 | 11.2 | 0.271 | 0.2587 | 0.2 |
| 38 | 2.56 | 11.1 | 0.377 | 0.2518 | 0.4 |
| 39 | 2.59 | 11.1 | 0.349 | 0.2466 | 0.4 |
| 40 | 2.64 | 11.1 | 0.317 | 0.2338 | 0.3 |
| 41 | 2.68 | 11.1 | 0.359 | 0.2319 | 0.5 |
| 42 | 2.73 | 11.1 | 0.309 | 0.2646 | 0.3 |
| 43 | 2.78 | 11.1 | 0.382 | 0.2391 | 0.5 |
| 44 | 2.82 | 11.1 | 0.335 | 0.2513 | 0.4 |
| 45 | 2.87 | 11.1 | 0.356 | 0.2491 | 0.4 |
| 46 | 2.91 | 11.1 | 0.341 | 0.2575 | 0.4 |
| 47 | 2.96 | 11.1 | 0.349 | 0.2628 | 0.3 |
| 48 | 3.00 | 11.1 | 0.352 | 0.2809 | 0.3 |
| 49 | 3.05 | 11.1 | 0.349 | 0.2943 | 0.3 |
| 50 | 3.09 | 11.1 | 0.297 | 0.3240 | 0.2 |
| 51 | 3.14 | 11.1 | 0.381 | 0.3235 | 0.4 |
| 52 | 3.18 | 11.1 | 0.387 | 0.3361 | 0.4 |
| 53 | 3.23 | 11.1 | 0.502 | 0.3200 | 0.5 |
| 54 | 3.29 | 11.0 | 0.484 | 0.3157 | 0.7 |
| 55 | 3.33 | 11.0 | 0.495 | 0.3180 | 0.6 |
| 56 | 3.39 | 11.0 | 0.464 | 0.3007 | 0.6 |
| 57 | 3.44 | 11.0 | 0.563 | 0.3348 | 0.7 |
| 58 | 3.50 | 11.0 | 0.523 | 0.3385 | 0.6 |
| 59 | 3.56 | 11.0 | 0.556 | 0.3288 | 0.7 |
| 60 | 3.62 | 11.0 | 0.602 | 0.3592 | 0.8 |
| 61 | 3.69 | 11.0 | 0.543 | 0.3358 | 0.8 |
| 62 | 3.75 | 11.0 | 0.487 | 0.3416 | 0.5 |
| 63 | 3.81 | 11.0 | 0.472 | 0.3591 | 0.5 |
| 64 | 3.86 | 10.9 | 0.502 | 0.3786 | 0.5 |
| 65 | 3.93 | 10.9 | 0.568 | 0.3856 | 0.6 |
| 66 | 3.99 | 10.9 | 0.532 | 0.4181 | 0.6 |
| 67 | 4.06 | 10.9 | 0.545 | 0.4219 | 0.7 |
| 68 | 4.13 | 10.9 | 0.477 | 0.4289 | 0.5 |
| 69 | 4.19 | 10.9 | 0.448 | 0.3698 | 0.4 |
| 70 | 4.27 | 10.9 | 0.466 | 0.4023 | 0.4 |
| 71 | 4.35 | 10.9 | 0.467 | 0.3985 | 0.4 |
| 72 | 4.42 | 10.8 | 0.454 | 0.3987 | 0.4 |
| 73 | 4.49 | 10.8 | 0.356 | 0.3820 | 0.3 |
| 74 | 4.59 | 10.8 | 0.317 | 0.4074 | 0.2 |
| 75 | 4.64 | 10.8 | 0.340 | 0.3573 | 0.3 |
| 76 | 4.70 | 10.8 | 0.325 | 0.3529 | 0.2 |
| 77 | 4.76 | 10.8 | 0.284 | 0.3686 | 0.2 |
| 78 | 4.81 | 10.8 | 0.340 | 0.3562 | 0.3 |
| 79 | 4.87 | 10.7 | 0.322 | 0.3533 | 0.2 |
| 80 | 4.92 | 10.7 | 0.324 | 0.3489 | 0.2 |
| 81 | 4.97 | 10.7 | 0.291 | 0.3828 | 0.2 |
| 82 | 5.02 | 10.7 | 0.243 | 0.3961 | 0.1 |
| 83 | 5.06 | 10.7 | 0.229 | 0.3573 | 0.1 |
| 84 | 5.11 | 10.7 | 0.270 | 0.3387 | 0.2 |
| 85 | 5.15 | 10.7 | 0.253 | 0.3600 | 0.1 |
| 86 | 5.21 | 10.7 | 0.294 | 0.3144 | 0.2 |
| 87 | 5.27 | 10.7 | 0.454 | 0.2896 | 0.6 |
| 88 | 5.34 | 10.6 | 0.435 | 0.3223 | 0.6 |
| 89 | 5.40 | 10.6 | 0.460 | 0.2888 | 0.6 |
| 90 | 5.47 | 10.6 | 0.458 | 0.2922 | 0.6 |
| 91 | 5.52 | 10.6 | 0.462 | 0.2921 | 0.9 |
| 92 | 5.60 | 10.6 | 0.528 | 0.3100 | 0.7 |
| 93 | 5.66 | 10.6 | 0.603 | 0.3187 | 0.9 |
| 94 | 5.73 | 10.5 | 0.531 | 0.3181 | 0.8 |
| 95 | 5.80 | 10.5 | 0.611 | 0.3089 | 1.1 |
| 96 | 5.88 | 10.5 | 0.581 | 0.3136 | 1.0 |
| 97 | 5.96 | 10.5 | 0.592 | 0.3009 | 0.9 |
| 98 | 6.04 | 10.5 | 0.757 | 0.3002 | 1.8 |
| 99 | 6.10 | 10.4 | 0.635 | 0.3084 | 1.1 |
| 100 | 6.18 | 10.4 | 0.586 | 0.3433 | 0.8 |
| 101 | 6.25 | 10.4 | 0.568 | 0.2552 | 1.2 |
| 102 | 6.32 | 10.4 | 0.657 | 0.2900 | 1.1 |
| 103 | 6.41 | 10.4 | 0.540 | 0.2650 | 0.8 |
| 104 | 6.48 | 10.3 | 0.675 | 0.2499 | 1.3 |
| 105 | 6.63 | 10.3 | 0.207 | 0.4151 | 0.1 |
| 106 | 6.69 | 10.3 | 0.178 | 0.3594 | 0.1 |
| 107 | 6.73 | 10.3 | 0.192 | 0.3100 | 0.1 |
| 108 | 6.78 | 10.3 | 0.217 | 0.2813 | 0.1 |
| 109 | 6.84 | 10.2 | 0.195 | 0.2498 | 0.1 |
| 110 | 6.89 | 10.2 | 0.251 | 0.2385 | 0.2 |
| 111 | 6.95 | 10.2 | 0.235 | 0.2470 | 0.2 |
| 112 | 6.99 | 10.2 | 0.239 | 0.2273 | 0.2 |
| 113 | 7.04 | 10.2 | 0.207 | 0.2118 | 0.1 |
| 114 | 7.08 | 10.2 | 0.210 | 0.2128 | 0.1 |
| 115 | 7.13 | 10.2 | 0.282 | 0.2102 | 0.2 |
| 116 | 7.20 | 10.1 | 0.200 | 0.2065 | 0.2 |
| 117 | 7.25 | 10.1 | 0.200 | 0.2112 | 0.1 |
| 118 | 7.29 | 10.1 | 0.225 | 0.2039 | 0.2 |
| 119 | 7.35 | 10.1 | 0.234 | 0.1947 | 0.2 |
| 120 | 7.38 | 10.1 | 0.233 | 0.1974 | 0.2 |
| 121 | 7.45 | 10.1 | 0.306 | 0.1988 | 0.3 |
| 122 | 7.50 | 10.0 | 0.236 | 0.1995 | 0.2 |
| 123 | 7.55 | 10.0 | 0.257 | 0.2090 | 0.2 |
| 124 | 7.60 | 10.0 | 0.268 | 0.1942 | 0.3 |
| 125 | 7.64 | 10.0 | 0.283 | 0.1974 | 0.3 |
| 126 | 7.70 | 10.0 | 0.337 | 0.2056 | 0.4 |
| 127 | 7.74 | 10.0 | 0.253 | 0.2070 | 0.2 |
| 128 | 7.80 | 9.9 | 0.317 | 0.2043 | 0.4 |
| 129 | 7.87 | 9.9 | 0.314 | 0.2101 | 0.3 |
| 130 | 7.95 | 9.9 | 0.345 | 0.2069 | 0.4 |
| 131 | 8.03 | 9.9 | 0.399 | 0.2158 | 0.5 |
| 132 | 8.12 | 9.8 | 0.667 | 0.2221 | 1.3 |
| 133 | 8.24 | 9.8 | 0.630 | 0.2375 | 1.1 |
| 134 | 8.36 | 9.8 | 0.958 | 0.2446 | 2.4 |
| 135 | 8.49 | 9.7 | 1.022 | 0.2584 | 2.5 |
| 136 | 8.68 | 9.6 | 1.114 | 0.2915 | 3.0 |
| 137 | 8.90 | 9.6 | 1.339 | 0.2994 | 3.8 |
| 138 | 9.20 | 9.5 | 1.855 | 0.3259 | 6.2 |

The heat capacity comes to 1.48 MJ/(m³ K), and the last column to 0.128 W/(m K). The mean mode moves at 0.43 km/s and has a width of 0.26 THz, against a mean spacing between branches of 9.81/138 = 0.071 THz. Weighted by the particle conductivity, the median speed is 0.99 km/s, the median lifetime 0.82 ps and the median mean free path 0.90 nm.

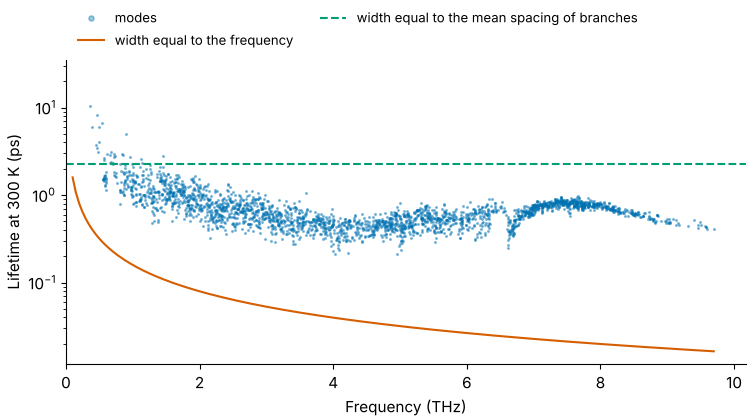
The lifetimes at 300 K of 2,500 modes of ordering F2-1, picked at random from the mesh's distinct wave vectors. Modes below the dashed line overlap their neighbours, as do some above it where branches crowd. Below the solid line a mode would hardly oscillate, and none of those drawn lies there.

#### The conductivity

Conductivities are in W/(m K). x, y and z are the Cartesian axes in which the conventional cell's unit vectors are a = (1.000, 0.000, 0.000), b = (−0.002, 1.000, 0.000), c = (−0.020, −0.105, 0.994).

| T (K) | xx | yy | zz | yz | xz | xy | Mean as particles | Mean between branches | Mean in total | Width ÷ frequency, capped at 100%, mean by heat capacity |
| --- | --- | --- | --- | --- | --- | --- | --- | --- | --- | --- |
| 50 | 0.662 | 0.925 | 0.462 | 0.043 | 0.015 | −0.013 | 0.542 | 0.141 | 0.683 | 1.4% |
| 100 | 0.630 | 0.812 | 0.450 | 0.014 | 0.005 | −0.004 | 0.307 | 0.324 | 0.630 | 2.7% |
| 150 | 0.641 | 0.794 | 0.477 | 0.007 | 0.004 | 0.000 | 0.228 | 0.409 | 0.637 | 3.9% |
| 200 | 0.633 | 0.768 | 0.493 | 0.004 | 0.004 | 0.001 | 0.182 | 0.450 | 0.631 | 5.1% |
| 300 | 0.606 | 0.716 | 0.507 | 0.003 | 0.004 | 0.002 | 0.128 | 0.482 | 0.610 | 7.6% |
| 400 | 0.581 | 0.674 | 0.509 | 0.002 | 0.004 | 0.002 | 0.098 | 0.490 | 0.588 | 10.0% |
| 500 | 0.561 | 0.641 | 0.506 | 0.002 | 0.004 | 0.002 | 0.079 | 0.490 | 0.569 | 12.5% |
| 600 | 0.544 | 0.613 | 0.501 | 0.002 | 0.004 | 0.002 | 0.067 | 0.486 | 0.553 | 15.0% |
| 750 | 0.523 | 0.579 | 0.492 | 0.003 | 0.004 | 0.002 | 0.054 | 0.478 | 0.531 | 18.7% |
| 900 | 0.505 | 0.550 | 0.482 | 0.003 | 0.003 | 0.002 | 0.045 | 0.468 | 0.513 | 22.4% |

At 300 K the principal values are 0.507, 0.606 and 0.716, and the terms between branches give 79% of the mean. From 300 to 600 K the mean goes as T to the power −0.14, where particles with a classical heat capacity would give −1. The value at 50 K hangs on few modes, and is the least sure.

With the heat capacity C, the mean conductivity gives the diffusivity κ/C, which sets how fast a change of temperature spreads, and the effusivity √(κC), which sets how much heat a surface takes up.

| T (K) | κ (W/(m K)) | C (MJ/(m³ K)) | Diffusivity (mm²/s) | Effusivity (W √s/(m² K)) |
| --- | --- | --- | --- | --- |
| 100 | 0.630 | 1.07 | 0.591 | 820 |
| 300 | 0.610 | 1.48 | 0.412 | 950 |
| 600 | 0.553 | 1.54 | 0.359 | 920 |

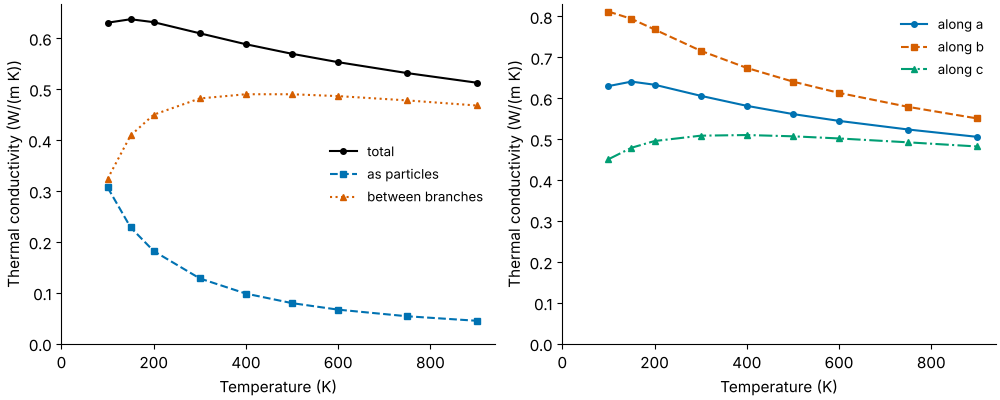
The lattice's thermal conductivity of ordering F2-1, from the first run (on a mesh, with Lorentzian lines), as the mean over directions with its two parts (left), and in total along the conventional cell's axes (right).

#### Which phonons carry it

| Frequency (THz) | Particle conductivity at 300 K (mW/(m K)) |
| --- | --- |
| 0.00 to 0.49 | 18.8 |
| 0.49 to 0.97 | 17.8 |
| 0.97 to 1.46 | 13.9 |
| 1.46 to 1.94 | 9.3 |
| 1.94 to 2.43 | 4.5 |
| 2.43 to 2.91 | 4.2 |
| 2.91 to 3.40 | 4.1 |
| 3.40 to 3.88 | 5.3 |
| 3.88 to 4.37 | 3.7 |
| 4.37 to 4.85 | 2.1 |
| 4.85 to 5.34 | 2.4 |
| 5.34 to 5.82 | 5.9 |
| 5.82 to 6.31 | 6.2 |
| 6.31 to 6.79 | 4.1 |
| 6.79 to 7.28 | 1.6 |
| 7.28 to 7.76 | 2.4 |
| 7.76 to 8.25 | 4.2 |
| 8.25 to 8.73 | 9.9 |
| 8.73 to 9.22 | 5.0 |
| 9.22 to 9.70 | 2.8 |

| Mean free path up to (nm) | Share of the particle conductivity |
| --- | --- |
| 0.12 | 1.2% |
| 0.24 | 7.9% |
| 0.48 | 27.1% |
| 0.96 | 52.9% |
| 1.9 | 71.2% |
| 3.9 | 79.3% |
| 7.7 | 85.2% |
| 15 | 91.9% |
| 31 | 95.0% |

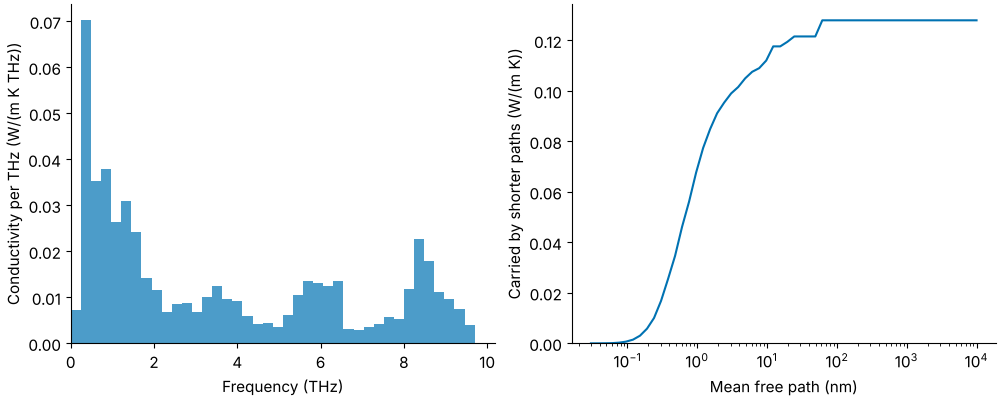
Which phonons of ordering F2-1 carry the particle part of the conductivity at 300 K, by frequency (left) and accumulated over mean free path (right). Half of it comes from under 2.4 THz, and half from paths shorter than 0.90 nm.

Walls a distance L apart add a rate of about v/L to each mode. This is the mean conductivity with them, taking the terms between branches as unchanged, beside that of an isotopically pure crystal.

| T (K) | Large crystal | L = 10 nm | L = 30 nm | L = 100 nm | L = 1,000 nm | No isotopes |
| --- | --- | --- | --- | --- | --- | --- |
| 100 | 0.630 | 0.514 | 0.559 | 0.594 | 0.624 | 0.637 |
| 300 | 0.610 | 0.587 | 0.598 | 0.605 | 0.609 | 0.611 |
| 600 | 0.553 | 0.545 | 0.549 | 0.551 | 0.553 | 0.553 |

#### Convergence

At 300 K, as means over directions in W/(m K):

| Run | Wave vectors | Range of the constants (Å) | As particles | Between branches | Total |
| --- | --- | --- | --- | --- | --- |
| Main | 126 | 6.47 | 0.128 | 0.482 | 0.610 |
| Coarser mesh | 30 | 6.47 | 0.113 | 0.481 | 0.595 |
| Coarser mesh and shorter range | 30 | 5.31 | 0.111 | 0.481 | 0.592 |

The runs' differences give an error bar on the mean at 300 K. Where the finer mesh gives more, what a mesh misses is taken to go as its spacing.

| Source | Arithmetic | Change (W/(m K)) |
| --- | --- | --- |
| Mesh, carried on to an endless one | (0.610 − 0.595)/(∛(126/30) − 1) | 0.024 |
| Range of the constants | 0.592 − 0.595 | −0.003 |

The root of the sum of their squares is 0.024 W/(m K).

A finite mesh misses the longest sound waves, and relaxation times treat collisions that keep the crystal momentum as if they resisted the flow. Both tend to make the value too low, and leaving out four-phonon scattering and defects makes it too high.

### Ordering F2-98

The structure (46 atoms in the primitive cell) is at rest in the potential, and its harmonic constants come from a supercell of 1702 atoms.

#### How anharmonic it is

Six supercells were drawn at each temperature from the harmonic phonons' own distribution of displacements, with zero-point motion and without modes under 0.3 THz. The measure is the rms of the force that the harmonic constants miss, over the rms of the whole force. The test's supercell is smaller than the phonons', and has harmonic constants of its own. Perturbation theory is taken here to be rough where that passes 0.4.

| T (K) | All atoms | K | Hg | Na | Ag | Ca | Cl |
| --- | --- | --- | --- | --- | --- | --- | --- |
| 100 | 0.242 | 0.261 | 0.507 | 0.273 | 0.441 | 0.206 | 0.223 |
| 300 | 0.456 | 0.401 | 0.821 | 0.407 | 0.752 | 0.312 | 0.383 |
| 600 | 0.634 | 0.648 | 0.782 | 0.636 | 0.875 | 0.412 | 0.609 |

#### Third-order force constants

Each atom of the primitive cell was moved by ±0.03 Å along each axis, together with each atom within 6.69 Å of it, in a supercell of 184 atoms. That took 80,136 supercells. From the force F on a third atom, Φ = −[F(+,+) − F(+,−) − F(−,+) + F(−,−)]/(4h²), where h is the step. The constants were kept for the 56,914 ordered sets of three atoms, the first in the primitive cell, that all lie within that range of one another. They should not depend on the order of the three, and averaging over the orders changed them by 1.63%. They should also sum to zero over any one atom, since moving the whole crystal costs nothing. The cut-off breaks that rule slightly, and restoring it changed them by 0.88%.

#### Widths

A mode decays into two others, or merges with one, at a rate given by the golden rule, and its width is that rate over 2π. The sum runs over a mesh of 147 wave vectors, of which 74 are distinct, with tetrahedra for the conservation of energy. Natural isotopes add a width that doesn't depend on temperature. Widths here are full widths in THz, and a lifetime is τ = 1/(2π × width). These are the optical modes at Γ. The rule fails for a mode that is wider than its frequency, and overstates the isotopes' width in a flat branch. No separate long-range electric term is added to the phonons, so the splitting of longitudinal from transverse optical modes is missing at Γ and rough near it.

| Mode | THz | Width at 100 K | 300 K | 600 K | From isotopes | Lifetime at 300 K (ps) |
| --- | --- | --- | --- | --- | --- | --- |
| 4 | 0.44 | 0.0376 | 0.1193 | 0.2400 | 0.0000 | 1.33 |
| 5 | 0.62 | 0.0335 | 0.1053 | 0.2116 | 0.0000 | 1.51 |
| 6 | 0.71 | 0.0269 | 0.0859 | 0.1729 | 0.0000 | 1.85 |
| 7 | 0.82 | 0.0402 | 0.1284 | 0.2586 | 0.0001 | 1.24 |
| 8 | 0.83 | 0.0234 | 0.0754 | 0.1519 | 0.0000 | 2.11 |
| 9 | 0.85 | 0.0379 | 0.1205 | 0.2426 | 0.0001 | 1.32 |
| 10 | 0.91 | 0.0755 | 0.2395 | 0.4819 | 0.0001 | 0.664 |
| 11 | 0.99 | 0.0398 | 0.1278 | 0.2576 | 0.0001 | 1.24 |
| 12 | 1.05 | 0.0408 | 0.1326 | 0.2677 | 0.0001 | 1.20 |
| 13 | 1.10 | 0.0448 | 0.1451 | 0.2926 | 0.0002 | 1.10 |
| 14 | 1.23 | 0.0623 | 0.1981 | 0.3989 | 0.0002 | 0.803 |
| 15 | 1.32 | 0.0532 | 0.1685 | 0.3391 | 0.0002 | 0.943 |
| 16 | 1.34 | 0.0895 | 0.2798 | 0.5623 | 0.0003 | 0.568 |
| 17 | 1.37 | 0.1619 | 0.4940 | 0.9900 | 0.0003 | 0.322 |
| 18 | 1.45 | 0.1197 | 0.3671 | 0.7362 | 0.0005 | 0.433 |
| 19 | 1.49 | 0.0334 | 0.1078 | 0.2175 | 0.0004 | 1.47 |
| 20 | 1.59 | 0.0941 | 0.2935 | 0.5896 | 0.0005 | 0.541 |
| 21 | 1.62 | 0.0361 | 0.1175 | 0.2372 | 0.0008 | 1.35 |
| 22 | 1.65 | 0.0498 | 0.1609 | 0.3244 | 0.0010 | 0.983 |
| 23 | 1.72 | 0.1210 | 0.3731 | 0.7487 | 0.0005 | 0.426 |
| 24 | 1.78 | 0.0955 | 0.2999 | 0.6029 | 0.0007 | 0.529 |
| 25 | 1.81 | 0.0785 | 0.2507 | 0.5049 | 0.0008 | 0.633 |
| 26 | 1.88 | 0.1095 | 0.3401 | 0.6831 | 0.0005 | 0.467 |
| 27 | 1.99 | 0.1077 | 0.3386 | 0.6809 | 0.0008 | 0.469 |
| 28 | 2.06 | 0.0877 | 0.2748 | 0.5524 | 0.0008 | 0.578 |
| 29 | 2.13 | 0.0741 | 0.2323 | 0.4670 | 0.0008 | 0.683 |
| 30 | 2.19 | 0.0511 | 0.1662 | 0.3355 | 0.0010 | 0.952 |
| 31 | 2.22 | 0.0341 | 0.1127 | 0.2280 | 0.0006 | 1.40 |
| 32 | 2.30 | 0.0917 | 0.2915 | 0.5869 | 0.0009 | 0.544 |
| 33 | 2.33 | 0.0626 | 0.2009 | 0.4049 | 0.0010 | 0.788 |
| 34 | 2.40 | 0.0599 | 0.1948 | 0.3933 | 0.0018 | 0.810 |
| 35 | 2.47 | 0.0914 | 0.2919 | 0.5881 | 0.0008 | 0.544 |
| 36 | 2.55 | 0.0779 | 0.2493 | 0.5023 | 0.0009 | 0.636 |
| 37 | 2.60 | 0.0399 | 0.1315 | 0.2658 | 0.0022 | 1.19 |
| 38 | 2.62 | 0.0432 | 0.1417 | 0.2865 | 0.0021 | 1.11 |
| 39 | 2.66 | 0.1101 | 0.3486 | 0.7016 | 0.0020 | 0.454 |
| 40 | 2.69 | 0.1116 | 0.3523 | 0.7087 | 0.0018 | 0.450 |
| 41 | 2.76 | 0.0649 | 0.2077 | 0.4187 | 0.0018 | 0.759 |
| 42 | 2.77 | 0.0779 | 0.2470 | 0.4972 | 0.0017 | 0.640 |
| 43 | 2.85 | 0.0679 | 0.2170 | 0.4372 | 0.0012 | 0.729 |
| 44 | 2.86 | 0.0762 | 0.2459 | 0.4960 | 0.0015 | 0.643 |
| 45 | 2.92 | 0.0802 | 0.2563 | 0.5165 | 0.0026 | 0.615 |
| 46 | 2.95 | 0.0470 | 0.1569 | 0.3176 | 0.0027 | 0.998 |
| 47 | 2.97 | 0.0840 | 0.2737 | 0.5527 | 0.0014 | 0.578 |
| 48 | 3.02 | 0.0512 | 0.1626 | 0.3275 | 0.0012 | 0.972 |
| 49 | 3.04 | 0.0529 | 0.1720 | 0.3473 | 0.0022 | 0.913 |
| 50 | 3.07 | 0.0585 | 0.1894 | 0.3823 | 0.0027 | 0.829 |
| 51 | 3.10 | 0.0801 | 0.2513 | 0.5054 | 0.0018 | 0.629 |
| 52 | 3.12 | 0.0652 | 0.2066 | 0.4160 | 0.0018 | 0.764 |
| 53 | 3.20 | 0.0437 | 0.1424 | 0.2877 | 0.0012 | 1.11 |
| 54 | 3.29 | 0.0585 | 0.1866 | 0.3759 | 0.0019 | 0.845 |
| 55 | 3.35 | 0.0891 | 0.2819 | 0.5673 | 0.0020 | 0.561 |
| 56 | 3.37 | 0.0753 | 0.2400 | 0.4834 | 0.0015 | 0.659 |
| 57 | 3.41 | 0.0793 | 0.2512 | 0.5056 | 0.0015 | 0.630 |
| 58 | 3.49 | 0.0713 | 0.2228 | 0.4478 | 0.0018 | 0.709 |
| 59 | 3.50 | 0.0715 | 0.2264 | 0.4559 | 0.0022 | 0.696 |
| 60 | 3.56 | 0.0617 | 0.1944 | 0.3911 | 0.0020 | 0.811 |
| 61 | 3.61 | 0.0698 | 0.2183 | 0.4390 | 0.0015 | 0.724 |
| 62 | 3.65 | 0.1117 | 0.3484 | 0.7003 | 0.0015 | 0.455 |
| 63 | 3.73 | 0.1132 | 0.3521 | 0.7075 | 0.0020 | 0.449 |
| 64 | 3.82 | 0.1100 | 0.3410 | 0.6851 | 0.0038 | 0.461 |
| 65 | 3.87 | 0.1249 | 0.3883 | 0.7800 | 0.0020 | 0.408 |
| 66 | 3.89 | 0.1587 | 0.4864 | 0.9758 | 0.0045 | 0.324 |
| 67 | 4.01 | 0.2085 | 0.6436 | 1.2920 | 0.0030 | 0.246 |
| 68 | 4.16 | 0.1958 | 0.5991 | 1.2015 | 0.0037 | 0.264 |
| 69 | 4.23 | 0.1380 | 0.4267 | 0.8568 | 0.0037 | 0.370 |
| 70 | 4.31 | 0.1327 | 0.4087 | 0.8203 | 0.0046 | 0.385 |
| 71 | 4.35 | 0.1554 | 0.4781 | 0.9594 | 0.0012 | 0.332 |
| 72 | 4.41 | 0.1795 | 0.5394 | 1.0798 | 0.0045 | 0.293 |
| 73 | 4.51 | 0.1408 | 0.4252 | 0.8517 | 0.0040 | 0.371 |
| 74 | 4.55 | 0.0794 | 0.2520 | 0.5077 | 0.0040 | 0.622 |
| 75 | 4.67 | 0.1223 | 0.3768 | 0.7566 | 0.0111 | 0.410 |
| 76 | 4.71 | 0.1112 | 0.3419 | 0.6863 | 0.0056 | 0.458 |
| 77 | 4.76 | 0.1021 | 0.3142 | 0.6307 | 0.0078 | 0.494 |
| 78 | 4.83 | 0.0816 | 0.2561 | 0.5155 | 0.0099 | 0.598 |
| 79 | 4.86 | 0.0782 | 0.2439 | 0.4904 | 0.0087 | 0.630 |
| 80 | 4.91 | 0.1821 | 0.5512 | 1.1045 | 0.0035 | 0.287 |
| 81 | 5.05 | 0.1477 | 0.4423 | 0.8852 | 0.0071 | 0.354 |
| 82 | 5.10 | 0.1191 | 0.3599 | 0.7211 | 0.0089 | 0.432 |
| 83 | 5.11 | 0.1346 | 0.4028 | 0.8061 | 0.0073 | 0.388 |
| 84 | 5.21 | 0.0974 | 0.2930 | 0.5870 | 0.0093 | 0.526 |
| 85 | 5.25 | 0.1376 | 0.4057 | 0.8106 | 0.0062 | 0.386 |
| 86 | 5.32 | 0.1337 | 0.3970 | 0.7940 | 0.0064 | 0.395 |
| 87 | 5.34 | 0.1058 | 0.3178 | 0.6365 | 0.0074 | 0.489 |
| 88 | 5.42 | 0.1698 | 0.5005 | 0.9999 | 0.0080 | 0.313 |
| 89 | 5.44 | 0.0933 | 0.2820 | 0.5652 | 0.0078 | 0.549 |
| 90 | 5.54 | 0.0647 | 0.2011 | 0.4042 | 0.0051 | 0.772 |
| 91 | 5.63 | 0.1537 | 0.4416 | 0.8799 | 0.0125 | 0.350 |
| 92 | 5.64 | 0.0940 | 0.2795 | 0.5591 | 0.0057 | 0.558 |
| 93 | 5.69 | 0.1704 | 0.5003 | 0.9992 | 0.0068 | 0.314 |
| 94 | 5.74 | 0.1851 | 0.5449 | 1.0885 | 0.0096 | 0.287 |
| 95 | 5.81 | 0.1875 | 0.5468 | 1.0912 | 0.0054 | 0.288 |
| 96 | 5.89 | 0.1314 | 0.3796 | 0.7567 | 0.0069 | 0.412 |
| 97 | 6.03 | 0.1494 | 0.4291 | 0.8548 | 0.0058 | 0.366 |
| 98 | 6.17 | 0.2243 | 0.6276 | 1.2467 | 0.0082 | 0.250 |
| 99 | 6.23 | 0.0879 | 0.2519 | 0.5020 | 0.0064 | 0.616 |
| 100 | 6.30 | 0.1303 | 0.3636 | 0.7220 | 0.0062 | 0.430 |
| 101 | 6.33 | 0.1015 | 0.2910 | 0.5799 | 0.0048 | 0.538 |
| 102 | 6.41 | 0.0783 | 0.2279 | 0.4549 | 0.0050 | 0.683 |
| 103 | 6.45 | 0.1197 | 0.3374 | 0.6707 | 0.0032 | 0.467 |
| 104 | 6.50 | 0.0677 | 0.1932 | 0.3847 | 0.0041 | 0.807 |
| 105 | 6.60 | 0.0843 | 0.2420 | 0.4822 | 0.0046 | 0.646 |
| 106 | 6.64 | 0.0899 | 0.2540 | 0.5051 | 0.0060 | 0.612 |
| 107 | 6.72 | 0.0742 | 0.2098 | 0.4173 | 0.0090 | 0.728 |
| 108 | 6.78 | 0.0796 | 0.2254 | 0.4485 | 0.0071 | 0.685 |
| 109 | 6.80 | 0.0895 | 0.2492 | 0.4949 | 0.0099 | 0.614 |
| 110 | 6.83 | 0.0776 | 0.2155 | 0.4278 | 0.0143 | 0.693 |
| 111 | 6.87 | 0.0976 | 0.2713 | 0.5385 | 0.0191 | 0.548 |
| 112 | 6.90 | 0.0904 | 0.2526 | 0.5017 | 0.0067 | 0.614 |
| 113 | 6.97 | 0.0727 | 0.2032 | 0.4036 | 0.0129 | 0.737 |
| 114 | 7.04 | 0.1370 | 0.3863 | 0.7679 | 0.0090 | 0.403 |
| 115 | 7.14 | 0.1197 | 0.3346 | 0.6646 | 0.0134 | 0.457 |
| 116 | 7.17 | 0.1192 | 0.3299 | 0.6544 | 0.0128 | 0.464 |
| 117 | 7.18 | 0.0818 | 0.2231 | 0.4418 | 0.0166 | 0.664 |
| 118 | 7.26 | 0.0997 | 0.2734 | 0.5419 | 0.0159 | 0.550 |
| 119 | 7.28 | 0.1449 | 0.3975 | 0.7877 | 0.0163 | 0.385 |
| 120 | 7.32 | 0.0800 | 0.2166 | 0.4287 | 0.0167 | 0.682 |
| 121 | 7.34 | 0.1048 | 0.2830 | 0.5597 | 0.0094 | 0.544 |
| 122 | 7.42 | 0.0862 | 0.2308 | 0.4561 | 0.0147 | 0.648 |
| 123 | 7.44 | 0.0695 | 0.1868 | 0.3693 | 0.0105 | 0.807 |
| 124 | 7.48 | 0.1209 | 0.3204 | 0.6323 | 0.0163 | 0.473 |
| 125 | 7.51 | 0.0779 | 0.2090 | 0.4131 | 0.0112 | 0.723 |
| 126 | 7.56 | 0.0938 | 0.2507 | 0.4953 | 0.0193 | 0.590 |
| 127 | 7.59 | 0.0745 | 0.2010 | 0.3975 | 0.0180 | 0.727 |
| 128 | 7.70 | 0.0798 | 0.2140 | 0.4229 | 0.0114 | 0.706 |
| 129 | 7.71 | 0.0835 | 0.2239 | 0.4425 | 0.0116 | 0.676 |
| 130 | 7.77 | 0.0705 | 0.1845 | 0.3637 | 0.0107 | 0.815 |
| 131 | 7.91 | 0.0719 | 0.1886 | 0.3717 | 0.0099 | 0.802 |
| 132 | 7.94 | 0.0800 | 0.2085 | 0.4107 | 0.0131 | 0.718 |
| 133 | 8.04 | 0.0920 | 0.2374 | 0.4669 | 0.0085 | 0.647 |
| 134 | 8.18 | 0.0888 | 0.2310 | 0.4549 | 0.0177 | 0.640 |
| 135 | 8.25 | 0.0936 | 0.2404 | 0.4725 | 0.0122 | 0.630 |
| 136 | 8.57 | 0.1197 | 0.3003 | 0.5885 | 0.0045 | 0.522 |
| 137 | 8.96 | 0.1257 | 0.3086 | 0.6031 | 0.0030 | 0.511 |
| 138 | 9.52 | 0.1323 | 0.3184 | 0.6203 | 0.0012 | 0.498 |

Over the whole mesh at 300 K, with the branches numbered by frequency and the means weighted by heat capacity:

| Branch | Mean THz | Heat capacity (kJ/(m³ K)) | Mean speed (km/s) | Mean width (THz) | Particle conductivity (mW/(m K)) |
| --- | --- | --- | --- | --- | --- |
| 1 | 0.48 | 11.3 | 0.459 | 0.1816 | 4.1 |
| 2 | 0.65 | 11.2 | 0.503 | 0.1621 | 9.5 |
| 3 | 0.75 | 11.2 | 0.405 | 0.1678 | 1.9 |
| 4 | 0.82 | 11.3 | 0.472 | 0.2413 | 2.9 |
| 5 | 0.89 | 11.3 | 0.403 | 0.1700 | 1.4 |
| 6 | 0.97 | 11.3 | 0.533 | 0.1328 | 2.0 |
| 7 | 1.04 | 11.3 | 0.472 | 0.1720 | 1.3 |
| 8 | 1.12 | 11.3 | 0.556 | 0.1949 | 2.4 |
| 9 | 1.19 | 11.3 | 0.582 | 0.1874 | 1.9 |
| 10 | 1.24 | 11.3 | 0.592 | 0.1913 | 1.9 |
| 11 | 1.29 | 11.3 | 0.636 | 0.1860 | 2.1 |
| 12 | 1.34 | 11.3 | 0.580 | 0.1761 | 1.8 |
| 13 | 1.38 | 11.3 | 0.556 | 0.1847 | 1.6 |
| 14 | 1.43 | 11.3 | 0.495 | 0.2001 | 1.1 |
| 15 | 1.48 | 11.3 | 0.485 | 0.1957 | 1.0 |
| 16 | 1.52 | 11.3 | 0.443 | 0.1863 | 0.8 |
| 17 | 1.56 | 11.3 | 0.468 | 0.1840 | 0.9 |
| 18 | 1.60 | 11.3 | 0.427 | 0.1913 | 0.8 |
| 19 | 1.65 | 11.3 | 0.489 | 0.1794 | 1.1 |
| 20 | 1.69 | 11.3 | 0.457 | 0.1904 | 0.9 |
| 21 | 1.73 | 11.3 | 0.445 | 0.1936 | 0.8 |
| 22 | 1.78 | 11.3 | 0.424 | 0.2068 | 0.7 |
| 23 | 1.83 | 11.3 | 0.399 | 0.2018 | 0.7 |
| 24 | 1.87 | 11.3 | 0.299 | 0.2279 | 0.3 |
| 25 | 1.92 | 11.2 | 0.322 | 0.2203 | 0.4 |
| 26 | 1.97 | 11.2 | 0.300 | 0.2363 | 0.4 |
| 27 | 2.02 | 11.2 | 0.407 | 0.2003 | 0.8 |
| 28 | 2.07 | 11.2 | 0.359 | 0.1946 | 0.6 |
| 29 | 2.13 | 11.2 | 0.334 | 0.2009 | 0.4 |
| 30 | 2.17 | 11.2 | 0.313 | 0.2008 | 0.4 |
| 31 | 2.22 | 11.2 | 0.325 | 0.2120 | 0.4 |
| 32 | 2.28 | 11.2 | 0.335 | 0.2005 | 0.5 |
| 33 | 2.34 | 11.2 | 0.308 | 0.1898 | 0.4 |
| 34 | 2.38 | 11.2 | 0.298 | 0.1858 | 0.4 |
| 35 | 2.43 | 11.2 | 0.358 | 0.1883 | 0.5 |
| 36 | 2.49 | 11.2 | 0.318 | 0.1956 | 0.4 |
| 37 | 2.53 | 11.2 | 0.332 | 0.1896 | 0.4 |
| 38 | 2.58 | 11.2 | 0.344 | 0.1977 | 0.5 |
| 39 | 2.63 | 11.2 | 0.308 | 0.2021 | 0.4 |
| 40 | 2.67 | 11.2 | 0.340 | 0.2038 | 0.4 |
| 41 | 2.71 | 11.2 | 0.323 | 0.2185 | 0.4 |
| 42 | 2.75 | 11.2 | 0.298 | 0.2385 | 0.3 |
| 43 | 2.79 | 11.1 | 0.323 | 0.2379 | 0.3 |
| 44 | 2.84 | 11.1 | 0.285 | 0.2315 | 0.3 |
| 45 | 2.89 | 11.1 | 0.311 | 0.2337 | 0.3 |
| 46 | 2.92 | 11.1 | 0.351 | 0.2177 | 0.4 |
| 47 | 2.97 | 11.1 | 0.312 | 0.2222 | 0.3 |
| 48 | 3.02 | 11.1 | 0.365 | 0.2345 | 0.4 |
| 49 | 3.07 | 11.1 | 0.344 | 0.2383 | 0.4 |
| 50 | 3.11 | 11.1 | 0.397 | 0.2380 | 0.5 |
| 51 | 3.16 | 11.1 | 0.385 | 0.2515 | 0.5 |
| 52 | 3.22 | 11.1 | 0.478 | 0.2472 | 0.8 |
| 53 | 3.27 | 11.1 | 0.455 | 0.2632 | 0.6 |
| 54 | 3.33 | 11.1 | 0.485 | 0.2876 | 0.6 |
| 55 | 3.38 | 11.1 | 0.499 | 0.2805 | 0.7 |
| 56 | 3.44 | 11.1 | 0.524 | 0.2659 | 0.8 |
| 57 | 3.50 | 11.0 | 0.464 | 0.2985 | 0.5 |
| 58 | 3.57 | 11.0 | 0.546 | 0.3083 | 0.7 |
| 59 | 3.64 | 11.0 | 0.492 | 0.3229 | 0.6 |
| 60 | 3.71 | 11.0 | 0.552 | 0.3374 | 0.7 |
| 61 | 3.78 | 11.0 | 0.511 | 0.3578 | 0.6 |
| 62 | 3.84 | 11.0 | 0.513 | 0.3732 | 0.5 |
| 63 | 3.90 | 11.0 | 0.488 | 0.3714 | 0.5 |
| 64 | 3.95 | 11.0 | 0.534 | 0.3935 | 0.5 |
| 65 | 4.02 | 11.0 | 0.489 | 0.3989 | 0.5 |
| 66 | 4.08 | 10.9 | 0.525 | 0.3929 | 0.5 |
| 67 | 4.16 | 10.9 | 0.454 | 0.4225 | 0.4 |
| 68 | 4.23 | 10.9 | 0.441 | 0.4261 | 0.3 |
| 69 | 4.30 | 10.9 | 0.416 | 0.4267 | 0.4 |
| 70 | 4.37 | 10.9 | 0.329 | 0.4460 | 0.2 |
| 71 | 4.43 | 10.9 | 0.322 | 0.4466 | 0.2 |
| 72 | 4.48 | 10.9 | 0.373 | 0.4368 | 0.3 |
| 73 | 4.55 | 10.8 | 0.349 | 0.4490 | 0.2 |
| 74 | 4.61 | 10.8 | 0.349 | 0.3672 | 0.3 |
| 75 | 4.67 | 10.8 | 0.308 | 0.3608 | 0.2 |
| 76 | 4.72 | 10.8 | 0.272 | 0.3642 | 0.1 |
| 77 | 4.77 | 10.8 | 0.307 | 0.3431 | 0.2 |
| 78 | 4.83 | 10.8 | 0.270 | 0.3470 | 0.2 |
| 79 | 4.89 | 10.8 | 0.284 | 0.3383 | 0.2 |
| 80 | 4.95 | 10.8 | 0.297 | 0.3738 | 0.2 |
| 81 | 5.01 | 10.7 | 0.317 | 0.3474 | 0.3 |
| 82 | 5.05 | 10.7 | 0.372 | 0.3234 | 0.4 |
| 83 | 5.10 | 10.7 | 0.285 | 0.3551 | 0.2 |
| 84 | 5.17 | 10.7 | 0.331 | 0.3701 | 0.2 |
| 85 | 5.21 | 10.7 | 0.375 | 0.3944 | 0.3 |
| 86 | 5.25 | 10.7 | 0.326 | 0.3712 | 0.2 |
| 87 | 5.29 | 10.7 | 0.391 | 0.3874 | 0.3 |
| 88 | 5.35 | 10.7 | 0.395 | 0.3886 | 0.4 |
| 89 | 5.40 | 10.7 | 0.560 | 0.3687 | 0.8 |
| 90 | 5.45 | 10.6 | 0.472 | 0.3492 | 0.5 |
| 91 | 5.50 | 10.6 | 0.513 | 0.3583 | 0.7 |
| 92 | 5.56 | 10.6 | 0.552 | 0.3570 | 0.6 |
| 93 | 5.63 | 10.6 | 0.456 | 0.3859 | 0.4 |
| 94 | 5.70 | 10.6 | 0.536 | 0.3849 | 0.6 |
| 95 | 5.78 | 10.6 | 0.565 | 0.3927 | 0.6 |
| 96 | 5.85 | 10.5 | 0.538 | 0.3866 | 0.6 |
| 97 | 5.92 | 10.5 | 0.740 | 0.3579 | 1.2 |
| 98 | 6.00 | 10.5 | 0.645 | 0.3756 | 1.0 |
| 99 | 6.08 | 10.5 | 0.477 | 0.4044 | 0.5 |
| 100 | 6.15 | 10.5 | 0.395 | 0.4105 | 0.3 |
| 101 | 6.22 | 10.4 | 0.398 | 0.3577 | 0.3 |
| 102 | 6.27 | 10.4 | 0.475 | 0.3467 | 0.5 |
| 103 | 6.34 | 10.4 | 0.410 | 0.3385 | 0.4 |
| 104 | 6.40 | 10.4 | 0.441 | 0.3304 | 0.4 |
| 105 | 6.47 | 10.4 | 0.440 | 0.3571 | 0.6 |
| 106 | 6.58 | 10.3 | 0.363 | 0.2751 | 0.3 |
| 107 | 6.66 | 10.3 | 0.328 | 0.2747 | 0.3 |
| 108 | 6.72 | 10.3 | 0.330 | 0.3390 | 0.2 |
| 109 | 6.78 | 10.3 | 0.295 | 0.2924 | 0.2 |
| 110 | 6.83 | 10.3 | 0.235 | 0.2789 | 0.1 |
| 111 | 6.87 | 10.3 | 0.293 | 0.3018 | 0.2 |
| 112 | 6.92 | 10.2 | 0.221 | 0.2879 | 0.1 |
| 113 | 6.97 | 10.2 | 0.239 | 0.2706 | 0.2 |
| 114 | 7.02 | 10.2 | 0.290 | 0.2769 | 0.2 |
| 115 | 7.07 | 10.2 | 0.303 | 0.2706 | 0.2 |
| 116 | 7.11 | 10.2 | 0.252 | 0.2776 | 0.2 |
| 117 | 7.15 | 10.2 | 0.286 | 0.2801 | 0.2 |
| 118 | 7.20 | 10.2 | 0.278 | 0.2645 | 0.2 |
| 119 | 7.25 | 10.1 | 0.280 | 0.2425 | 0.2 |
| 120 | 7.30 | 10.1 | 0.270 | 0.2440 | 0.2 |
| 121 | 7.35 | 10.1 | 0.233 | 0.2430 | 0.1 |
| 122 | 7.41 | 10.1 | 0.313 | 0.2478 | 0.3 |
| 123 | 7.47 | 10.1 | 0.395 | 0.2820 | 0.4 |
| 124 | 7.53 | 10.1 | 0.293 | 0.3239 | 0.2 |
| 125 | 7.57 | 10.0 | 0.290 | 0.3085 | 0.2 |
| 126 | 7.62 | 10.0 | 0.276 | 0.2869 | 0.2 |
| 127 | 7.67 | 10.0 | 0.338 | 0.2692 | 0.3 |
| 128 | 7.75 | 10.0 | 0.329 | 0.2729 | 0.3 |
| 129 | 7.83 | 10.0 | 0.341 | 0.2400 | 0.3 |
| 130 | 7.93 | 9.9 | 0.458 | 0.2594 | 0.6 |
| 131 | 8.00 | 9.9 | 0.427 | 0.2538 | 0.4 |
| 132 | 8.09 | 9.9 | 0.556 | 0.2749 | 0.7 |
| 133 | 8.19 | 9.8 | 0.780 | 0.2722 | 1.4 |
| 134 | 8.30 | 9.8 | 0.709 | 0.2753 | 1.2 |
| 135 | 8.42 | 9.8 | 1.032 | 0.2890 | 2.2 |
| 136 | 8.58 | 9.7 | 0.974 | 0.2958 | 2.1 |
| 137 | 8.83 | 9.6 | 1.187 | 0.3164 | 2.7 |
| 138 | 9.16 | 9.5 | 1.904 | 0.3430 | 6.0 |

The heat capacity comes to 1.49 MJ/(m³ K), and the last column to 0.103 W/(m K). The mean mode moves at 0.43 km/s and has a width of 0.28 THz, against a mean spacing between branches of 9.87/138 = 0.072 THz. Weighted by the particle conductivity, the median speed is 0.84 km/s, the median lifetime 0.72 ps and the median mean free path 0.66 nm.

#### The conductivity

Conductivities are in W/(m K). x, y and z are the Cartesian axes in which the conventional cell's unit vectors are a = (1.000, 0.001, −0.002), b = (0.008, 1.000, −0.001), c = (0.003, 0.116, 0.993).

| T (K) | xx | yy | zz | yz | xz | xy | Mean as particles | Mean between branches | Mean in total | Width ÷ frequency, capped at 100%, mean by heat capacity |
| --- | --- | --- | --- | --- | --- | --- | --- | --- | --- | --- |
| 50 | 0.492 | 0.718 | 0.351 | −0.003 | 0.003 | 0.026 | 0.390 | 0.131 | 0.521 | 1.7% |
| 100 | 0.546 | 0.693 | 0.415 | −0.011 | 0.003 | 0.015 | 0.242 | 0.310 | 0.551 | 3.0% |
| 150 | 0.580 | 0.693 | 0.464 | −0.012 | 0.002 | 0.010 | 0.182 | 0.397 | 0.579 | 4.4% |
| 200 | 0.586 | 0.679 | 0.490 | −0.012 | 0.001 | 0.007 | 0.146 | 0.439 | 0.585 | 5.7% |
| 300 | 0.574 | 0.643 | 0.510 | −0.010 | 0.000 | 0.003 | 0.103 | 0.473 | 0.576 | 8.4% |
| 400 | 0.558 | 0.611 | 0.515 | −0.009 | 0.000 | 0.001 | 0.079 | 0.482 | 0.561 | 11.2% |
| 500 | 0.543 | 0.585 | 0.513 | −0.007 | 0.000 | 0.000 | 0.064 | 0.483 | 0.547 | 13.9% |
| 600 | 0.529 | 0.563 | 0.508 | −0.006 | 0.000 | 0.000 | 0.054 | 0.480 | 0.533 | 16.6% |
| 750 | 0.512 | 0.535 | 0.498 | −0.005 | 0.000 | −0.001 | 0.043 | 0.472 | 0.515 | 20.7% |
| 900 | 0.496 | 0.511 | 0.488 | −0.004 | 0.000 | −0.001 | 0.036 | 0.462 | 0.498 | 24.6% |

At 300 K the principal values are 0.510, 0.574 and 0.644, and the terms between branches give 82% of the mean. From 300 to 600 K the mean goes as T to the power −0.11, where particles with a classical heat capacity would give −1. The value at 50 K hangs on few modes, and is the least sure.

With the heat capacity C, the mean conductivity gives the diffusivity κ/C, which sets how fast a change of temperature spreads, and the effusivity √(κC), which sets how much heat a surface takes up.

| T (K) | κ (W/(m K)) | C (MJ/(m³ K)) | Diffusivity (mm²/s) | Effusivity (W √s/(m² K)) |
| --- | --- | --- | --- | --- |
| 100 | 0.551 | 1.07 | 0.515 | 770 |
| 300 | 0.576 | 1.49 | 0.387 | 920 |
| 600 | 0.533 | 1.54 | 0.345 | 910 |

#### Which phonons carry it

| Frequency (THz) | Particle conductivity at 300 K (mW/(m K)) |
| --- | --- |
| 0.00 to 0.49 | 10.9 |
| 0.49 to 0.97 | 11.7 |
| 0.97 to 1.46 | 13.3 |
| 1.46 to 1.94 | 8.4 |
| 1.94 to 2.43 | 4.7 |
| 2.43 to 2.92 | 4.2 |
| 2.92 to 3.40 | 5.0 |
| 3.40 to 3.89 | 4.3 |
| 3.89 to 4.37 | 3.3 |
| 4.37 to 4.86 | 1.7 |
| 4.86 to 5.35 | 2.6 |
| 5.35 to 5.83 | 4.6 |
| 5.83 to 6.32 | 4.2 |
| 6.32 to 6.80 | 2.4 |
| 6.80 to 7.29 | 1.9 |
| 7.29 to 7.78 | 2.2 |
| 7.78 to 8.26 | 4.0 |
| 8.26 to 8.75 | 7.1 |
| 8.75 to 9.23 | 4.6 |
| 9.23 to 9.72 | 2.1 |

| Mean free path up to (nm) | Share of the particle conductivity |
| --- | --- |
| 0.12 | 1.7% |
| 0.24 | 11.3% |
| 0.48 | 36.4% |
| 0.96 | 65.7% |
| 1.9 | 81.2% |
| 3.9 | 87.3% |
| 7.7 | 90.6% |
| 15 | 94.5% |

Walls a distance L apart add a rate of about v/L to each mode. This is the mean conductivity with them, taking the terms between branches as unchanged, beside that of an isotopically pure crystal.

| T (K) | Large crystal | L = 10 nm | L = 30 nm | L = 100 nm | L = 1,000 nm | No isotopes |
| --- | --- | --- | --- | --- | --- | --- |
| 100 | 0.551 | 0.481 | 0.512 | 0.534 | 0.549 | 0.556 |
| 300 | 0.576 | 0.562 | 0.570 | 0.573 | 0.575 | 0.577 |
| 600 | 0.533 | 0.529 | 0.532 | 0.533 | 0.533 | 0.534 |

#### Convergence

At 300 K, as means over directions in W/(m K):

| Run | Wave vectors | Range of the constants (Å) | As particles | Between branches | Total |
| --- | --- | --- | --- | --- | --- |
| Main | 147 | 6.69 | 0.103 | 0.473 | 0.576 |
| Coarser mesh | 25 | 6.69 | 0.090 | 0.472 | 0.561 |
| Coarser mesh and shorter range | 25 | 5.48 | 0.085 | 0.472 | 0.557 |

The runs' differences give an error bar on the mean at 300 K. Where the finer mesh gives more, what a mesh misses is taken to go as its spacing.

| Source | Arithmetic | Change (W/(m K)) |
| --- | --- | --- |
| Mesh, carried on to an endless one | (0.576 − 0.561)/(∛(147/25) − 1) | 0.019 |
| Range of the constants | 0.557 − 0.561 | −0.004 |

The root of the sum of their squares is 0.019 W/(m K).

A finite mesh misses the longest sound waves, and relaxation times treat collisions that keep the crystal momentum as if they resisted the flow. Both tend to make the value too low, and leaving out four-phonon scattering and defects makes it too high.

### The polymorph's values

| T (K) | Mean over directions (W/(m K)) | Share from coherence between branches | Spread among orderings |
| --- | --- | --- | --- |
| 100 | 0.614 | 52% | 0.032 |
| 200 | 0.622 | 72% | 0.019 |
| 300 | 0.602 | 80% | 0.014 |
| 600 | 0.549 | 88% | 0.0079 |
| 900 | 0.510 | 92% | 0.0060 |

At 300 K the mean is 0.602 ± 0.023 W/(m K). That bar is the mean's alone, and covers the mesh and the range of the third-order constants, but those constants weren't tested against DFT for ordering F2-1 or ordering F2-98. It doesn't cover the harmonic supercell's size, four-phonon scattering, the shift of frequencies with temperature or defects, which may matter more.

At 300 K ordering F2-1 conducts 0.606, 0.716 and 0.508 W/(m K) along its conventional axes a, b and c. Half of its particle part comes from mean free paths under 0.90 nm, and grains of 30 nm would bring the average over the orderings down to 0.592 W/(m K).

The error bar is the weighted mean of the orderings' own, which are 0.024 for ordering F2-1 and 0.019 for ordering F2-98. This is the lattice's part alone. If it is a metal, as in the DFT that relaxed it, the electrons carry heat too and scatter the phonons, and both are left out. In ordering F2-98 the modes' widths at 300 K average 8% of their frequencies, counting none as over 100%, and modes wider than their frequency hold 0.0% of the heat capacity. The theory takes the widths to be small, so the value is far rougher than its bar. The potential has no spins, so magnetic order, its heat capacity and its coupling to the lattice are left out. In ordering F2-1 61% of the rms force at 600 K isn't harmonic, so its values at that temperature and above are rough. For Ag in ordering F2-1 57% of the rms force isn't harmonic at 300 K, so that element's motion is rough from there. In ordering F2-98 46% of the rms force at 300 K isn't harmonic, so its values at that temperature and above are rough. For Hg in ordering F2-98 51% of the rms force isn't harmonic at 100 K, so that element's motion is rough from there. No separate long-range electric term is added to the phonons, so the splitting of longitudinal from transverse optical modes is missing at Γ and rough near it. The values are for a perfect crystal, and assume that the phase survives at each temperature.



Further known sources of error: the mesh of k-points or wave vectors.

## Inelastic neutron scattering of polymorph F2

The phonons here are calculated in the learned interatomic potential that was used for the structure search.

A neutron that creates a phonon loses that phonon's energy, so the scattering at each momentum transfer Q maps the spectrum. For one mode of angular frequency ω and eigenvector e, the strength is |Σ b·exp(−Q·U·Q/2)·(Q·e)/√m|²·(n + 1)·ħ/(2ω). Σ runs over the primitive cell's N atoms, b is the natural element's coherent scattering length in pymatgen's table, U the atom's mean square displacement, m its mass and n the mode's occupation. The dynamical matrix is taken at Q with the atoms' positions in its phases, so e already holds the phase factor through which the atoms interfere. S(Q, E) is the sum of the strengths in an energy bin, averaged over the directions of Q, and divided by N and by the bin's width. Modes under 0.1 THz are left out.

Polymorph F2 is an ensemble of orderings. This covers ordering F2-1 (P1, 46 atoms) and ordering F2-98 (P1, 46 atoms), which stand for 61% and 16% of its weight at 300 K, each for itself and for any uncalculated orderings that are assigned to it.

### Ordering F2-1

The phonons are the learned potential's, from a supercell of 1610 atoms. In each of 40 shells of Q, 0.25 1/Å thick, 100 vectors were drawn at random. The table gives S(Q, E) in thousandths of fm² per meV and atom, averaged over ranges of Q in 1/Å. Empty rows are skipped. Below the optical modes the scattering comes from few of the vectors, and is the least sure. Warming fills the low modes, but its thermal factor also weakens every one-phonon line, so the warm spectrum can lie under the cold one at high energies.

| Energy (meV) | 20 K, Q 0 to 2 | 20 K, Q 2 to 4 | 20 K, Q 4 to 6 | 20 K, Q 6 to 8 | 20 K, Q 8 to 10 | 300 K, Q 2 to 10 |
| --- | --- | --- | --- | --- | --- | --- |
| 0.0 to 1.1 | 1.3 | 20.6 | 82.3 | 78.3 | 309.9 | 492.3 |
| 1.1 to 2.1 | 2.1 | 59.8 | 116.8 | 191.4 | 281.8 | 548.8 |
| 2.1 to 3.2 | 6.6 | 122.0 | 261.0 | 458.4 | 690.2 | 832.8 |
| 3.2 to 4.2 | 9.0 | 137.1 | 338.8 | 592.9 | 846.7 | 909.8 |
| 4.2 to 5.3 | 13.7 | 160.0 | 391.0 | 646.2 | 962.2 | 882.2 |
| 5.3 to 6.3 | 20.8 | 208.1 | 506.9 | 808.9 | 1131.8 | 976.2 |
| 6.3 to 7.4 | 25.0 | 207.0 | 505.3 | 843.5 | 1194.5 | 888.8 |
| 7.4 to 8.4 | 20.6 | 177.9 | 444.1 | 743.9 | 1015.9 | 692.8 |
| 8.4 to 9.5 | 15.6 | 140.6 | 356.3 | 579.1 | 840.2 | 508.5 |
| 9.5 to 10.6 | 15.8 | 142.3 | 332.5 | 601.9 | 829.2 | 469.9 |
| 10.6 to 11.6 | 15.8 | 134.7 | 326.3 | 558.2 | 774.0 | 412.5 |
| 11.6 to 12.7 | 14.6 | 115.7 | 283.1 | 519.8 | 685.9 | 344.6 |
| 12.7 to 13.7 | 12.0 | 93.0 | 245.3 | 429.0 | 589.0 | 274.3 |
| 13.7 to 14.8 | 9.5 | 73.7 | 188.0 | 345.1 | 458.1 | 209.6 |
| 14.8 to 15.8 | 8.3 | 64.6 | 163.4 | 286.4 | 401.5 | 173.2 |
| 15.8 to 16.9 | 7.9 | 59.3 | 157.6 | 264.2 | 368.3 | 154.2 |
| 16.9 to 17.9 | 6.2 | 45.2 | 128.5 | 208.6 | 294.5 | 119.6 |
| 17.9 to 19.0 | 6.1 | 44.8 | 111.8 | 207.1 | 287.2 | 111.1 |
| 19.0 to 20.1 | 8.2 | 59.7 | 152.1 | 261.8 | 383.4 | 143.0 |
| 20.1 to 21.1 | 10.3 | 71.6 | 180.8 | 314.7 | 442.7 | 167.9 |
| 21.1 to 22.2 | 7.6 | 54.2 | 135.7 | 241.3 | 335.5 | 127.1 |
| 22.2 to 23.2 | 7.5 | 50.5 | 121.6 | 212.8 | 317.3 | 113.1 |
| 23.2 to 24.3 | 5.6 | 36.8 | 91.9 | 156.5 | 227.1 | 80.7 |
| 24.3 to 25.3 | 5.8 | 33.9 | 84.5 | 144.8 | 210.9 | 71.6 |
| 25.3 to 26.4 | 6.3 | 34.5 | 88.8 | 153.5 | 221.8 | 75.0 |
| 26.4 to 27.4 | 3.7 | 19.9 | 49.2 | 88.0 | 128.2 | 42.4 |
| 27.4 to 28.5 | 7.2 | 33.6 | 81.5 | 154.4 | 218.0 | 70.0 |
| 28.5 to 29.6 | 6.8 | 31.4 | 81.4 | 147.5 | 214.4 | 70.4 |
| 29.6 to 30.6 | 7.4 | 32.4 | 82.0 | 144.8 | 215.2 | 71.5 |
| 30.6 to 31.7 | 6.5 | 29.8 | 75.1 | 143.2 | 209.9 | 68.0 |
| 31.7 to 32.7 | 6.2 | 27.0 | 71.1 | 122.6 | 181.6 | 59.4 |
| 32.7 to 33.8 | 4.2 | 17.1 | 49.9 | 88.6 | 128.6 | 41.3 |
| 33.8 to 34.8 | 2.4 | 10.1 | 27.6 | 50.3 | 79.4 | 23.2 |
| 34.8 to 35.9 | 1.6 | 7.9 | 20.6 | 37.0 | 56.1 | 16.9 |
| 35.9 to 36.9 | 1.3 | 5.5 | 15.4 | 26.2 | 41.0 | 12.2 |
| 36.9 to 38.0 | 0.6 | 3.3 | 8.8 | 15.9 | 22.3 | 6.9 |
| 38.0 to 39.1 | 0.3 | 1.6 | 5.0 | 7.6 | 9.7 | 3.4 |
| 39.1 to 40.1 | 0.3 | 1.5 | 3.5 | 4.8 | 9.3 | 2.6 |
| 40.1 to 41.2 | 0.0 | 0.2 | 0.6 | 0.5 | 1.1 | 0.3 |

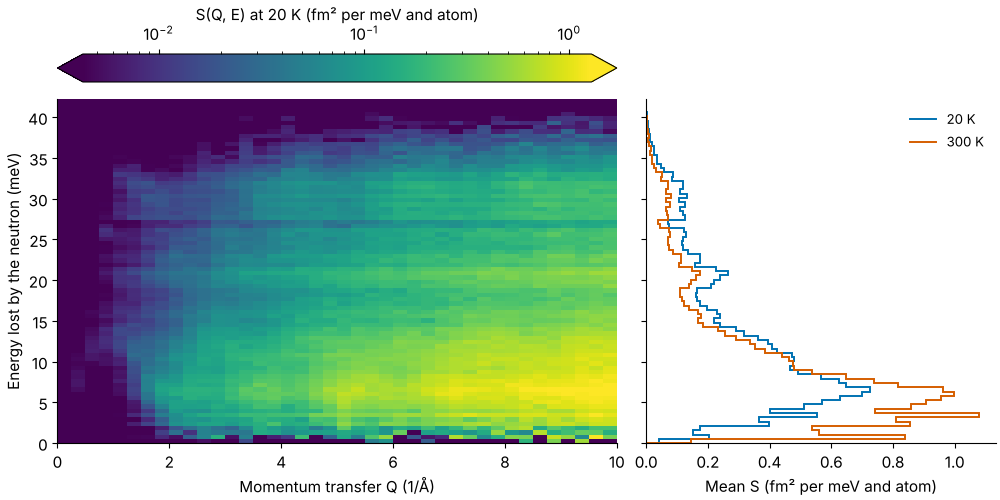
The coherent one-phonon scattering by a powder of ordering F2-1 at 20 K (left, on a logarithmic scale), and its mean over Q from 2 to 10 1/Å at two temperatures (right). The speckle comes from sampling 100 vectors in each shell of Q.

These are the peaks of the mean spectrum at 20 K. A peak is a bin, 0.53 meV wide, that stands over three combined standard errors above the dip between it and any higher one. The search starts after the first bin that lies wholly above 0.1 THz, and at most the ten highest are listed.

| Energy (meV) | THz | S (fm² per meV and atom) | Standard error of S over ten batches of directions |
| --- | --- | --- | --- |
| 3.4 | 0.83 | 0.5551 | ±0.0105 |
| 6.6 | 1.60 | 0.7264 | ±0.0135 |
| 15.6 | 3.76 | 0.2379 | ±0.0032 |
| 20.8 | 5.04 | 0.2660 | ±0.0033 |
| 22.4 | 5.42 | 0.1759 | ±0.0031 |
| 25.6 | 6.19 | 0.1274 | ±0.0029 |
| 27.7 | 6.70 | 0.1247 | ±0.0023 |
| 29.3 | 7.08 | 0.1272 | ±0.0023 |
| 30.3 | 7.34 | 0.1310 | ±0.0014 |
| 31.4 | 7.59 | 0.1201 | ±0.0023 |

### Ordering F2-98

The phonons are the learned potential's, from a supercell of 1702 atoms. In each of 40 shells of Q, 0.25 1/Å thick, 100 vectors were drawn at random. The table gives S(Q, E) in thousandths of fm² per meV and atom, averaged over ranges of Q in 1/Å. Empty rows are skipped. Below the optical modes the scattering comes from few of the vectors, and is the least sure. Warming fills the low modes, but its thermal factor also weakens every one-phonon line, so the warm spectrum can lie under the cold one at high energies.

| Energy (meV) | 20 K, Q 0 to 2 | 20 K, Q 2 to 4 | 20 K, Q 4 to 6 | 20 K, Q 6 to 8 | 20 K, Q 8 to 10 | 300 K, Q 2 to 10 |
| --- | --- | --- | --- | --- | --- | --- |
| 0.0 to 1.1 | 1.5 | 24.2 | 52.5 | 68.2 | 147.5 | 292.4 |
| 1.1 to 2.1 | 5.8 | 93.8 | 235.0 | 365.9 | 475.9 | 780.0 |
| 2.1 to 3.2 | 7.8 | 126.0 | 282.6 | 532.1 | 683.7 | 804.5 |
| 3.2 to 4.2 | 11.3 | 149.7 | 354.4 | 605.7 | 851.3 | 839.8 |
| 4.2 to 5.3 | 14.8 | 169.3 | 402.8 | 665.2 | 976.1 | 865.7 |
| 5.3 to 6.4 | 24.3 | 223.8 | 549.5 | 925.3 | 1238.9 | 1042.4 |
| 6.4 to 7.4 | 23.0 | 210.2 | 510.5 | 868.8 | 1202.9 | 876.0 |
| 7.4 to 8.5 | 17.6 | 156.7 | 400.8 | 656.5 | 937.2 | 604.6 |
| 8.5 to 9.5 | 14.1 | 127.6 | 310.9 | 524.5 | 752.5 | 448.9 |
| 9.5 to 10.6 | 12.8 | 122.2 | 300.2 | 523.1 | 693.2 | 402.7 |
| 10.6 to 11.7 | 15.7 | 131.2 | 321.4 | 551.6 | 777.2 | 403.7 |
| 11.7 to 12.7 | 13.9 | 112.5 | 297.8 | 486.3 | 690.2 | 342.9 |
| 12.7 to 13.8 | 11.0 | 90.4 | 222.8 | 401.2 | 542.3 | 259.2 |
| 13.8 to 14.9 | 9.1 | 74.2 | 177.9 | 329.2 | 439.6 | 200.0 |
| 14.9 to 15.9 | 7.2 | 57.7 | 152.9 | 268.8 | 347.8 | 156.6 |
| 15.9 to 17.0 | 7.7 | 58.8 | 147.6 | 266.9 | 368.2 | 149.9 |
| 17.0 to 18.0 | 6.9 | 48.3 | 122.3 | 213.8 | 314.0 | 116.2 |
| 18.0 to 19.1 | 8.0 | 54.5 | 137.6 | 247.0 | 346.9 | 129.0 |
| 19.1 to 20.2 | 8.8 | 63.8 | 163.5 | 281.4 | 399.2 | 153.1 |
| 20.2 to 21.2 | 9.0 | 65.5 | 164.7 | 292.1 | 408.6 | 154.9 |
| 21.2 to 22.3 | 10.3 | 65.9 | 167.1 | 284.3 | 414.1 | 148.4 |
| 22.3 to 23.3 | 7.4 | 48.1 | 120.9 | 213.5 | 293.0 | 105.2 |
| 23.3 to 24.4 | 5.7 | 36.5 | 91.4 | 156.0 | 232.5 | 77.4 |
| 24.4 to 25.5 | 5.6 | 29.4 | 76.2 | 126.7 | 193.9 | 61.7 |
| 25.5 to 26.5 | 7.1 | 36.3 | 94.9 | 164.4 | 231.4 | 77.2 |
| 26.5 to 27.6 | 4.6 | 24.1 | 57.0 | 102.4 | 145.7 | 48.8 |
| 27.6 to 28.6 | 7.2 | 34.7 | 88.0 | 158.1 | 231.5 | 75.8 |
| 28.6 to 29.7 | 7.7 | 34.1 | 91.5 | 160.2 | 241.0 | 78.3 |
| 29.7 to 30.8 | 7.3 | 32.3 | 82.8 | 150.5 | 225.6 | 72.0 |
| 30.8 to 31.8 | 6.9 | 29.6 | 77.5 | 139.6 | 210.4 | 64.9 |
| 31.8 to 32.9 | 4.2 | 18.3 | 48.0 | 85.4 | 126.2 | 39.6 |
| 32.9 to 33.9 | 3.8 | 17.7 | 43.0 | 79.8 | 112.0 | 35.3 |
| 33.9 to 35.0 | 2.5 | 10.6 | 28.9 | 52.6 | 77.7 | 23.3 |
| 35.0 to 36.1 | 1.5 | 6.4 | 18.8 | 33.2 | 51.5 | 15.3 |
| 36.1 to 37.1 | 0.8 | 3.9 | 10.2 | 17.3 | 26.2 | 8.1 |
| 37.1 to 38.2 | 0.5 | 2.9 | 7.1 | 9.9 | 18.9 | 5.4 |
| 38.2 to 39.2 | 0.3 | 1.6 | 4.8 | 6.5 | 9.4 | 3.1 |
| 39.2 to 40.3 | 0.1 | 0.9 | 1.2 | 3.4 | 6.0 | 1.4 |
| 40.3 to 41.4 | 0.0 | 0.2 | 0.2 | 0.2 | 0.6 | 0.2 |

These are the peaks of the mean spectrum at 20 K. A peak is a bin, 0.53 meV wide, that stands over three combined standard errors above the dip between it and any higher one. The search starts after the first bin that lies wholly above 0.1 THz, and at most the ten highest are listed.

| Energy (meV) | THz | S (fm² per meV and atom) | Standard error of S over ten batches of directions |
| --- | --- | --- | --- |
| 2.4 | 0.58 | 0.4359 | ±0.0155 |
| 3.4 | 0.83 | 0.5196 | ±0.0112 |
| 6.6 | 1.60 | 0.7635 | ±0.0103 |
| 9.8 | 2.37 | 0.4374 | ±0.0047 |
| 11.4 | 2.76 | 0.4585 | ±0.0076 |
| 16.2 | 3.91 | 0.2376 | ±0.0049 |
| 18.3 | 4.42 | 0.2132 | ±0.0027 |
| 19.4 | 4.68 | 0.2378 | ±0.0041 |
| 21.5 | 5.19 | 0.2533 | ±0.0024 |
| 28.4 | 6.86 | 0.1458 | ±0.0020 |

### Limits

As a test, six supercells were drawn from the harmonic phonons' own distribution of displacements, with zero-point motion. This is the rms force that the harmonic constants miss in them, as a share of the whole, at the first of 100, 300 and 600 K where it passes 40%. The test's supercell is smaller than the phonons', and has harmonic constants of its own. A large share need not shift an element's mean frequency much.

| T (K) | All atoms of ordering F2-1 | Na | Cl | K | Ca | Ag | Hg |
| --- | --- | --- | --- | --- | --- | --- | --- |
| 300 | 37% | 39% | 36% | 48% | 31% | 57% | 52% |
| 600 | 61% | 55% | 57% | 68% | 42% | 87% | 77% |

| T (K) | All atoms of ordering F2-98 | K | Hg | Na | Ag | Ca | Cl |
| --- | --- | --- | --- | --- | --- | --- | --- |
| 100 | 24% | 26% | 51% | 27% | 44% | 21% | 22% |
| 300 | 46% | 40% | 82% | 41% | 75% | 31% | 38% |

The bars cover the sampling alone. Incoherent scattering, absorption, scattering by several phonons and the modes' widths are left out, as is which Q and E an instrument can reach. In ordering F2-1 61% of the rms force at 600 K isn't harmonic, so its values at that temperature and above are rough. For Ag in ordering F2-1 57% of the rms force isn't harmonic at 300 K, so that element's motion is rough from there. In ordering F2-98 46% of the rms force at 300 K isn't harmonic, so its values at that temperature and above are rough. For Hg in ordering F2-98 51% of the rms force isn't harmonic at 100 K, so that element's motion is rough from there. No separate long-range electric term is added to the phonons, so the splitting of longitudinal from transverse optical modes is missing at Γ and rough near it. Neutrons are strongly absorbed by natural Hg, and that absorption is left out. The potential has no spins, and magnetic scattering is left out.

## Powder patterns and thermal motion of polymorph F2

DFT here is VASP in r²SCAN+rVV10.

The phonons here are calculated in the learned interatomic potential that was used for the structure search.

A powder pattern is how a laboratory would recognise the phase. The lines' places follow from the cell by Bragg's law, λ = 2d sin θ, and their strengths from the structure factor F = Σ f·exp(−2π² g·U·g)·exp(2πi g·r), summed over the atoms. Here g is the reciprocal vector of length 1/d, r an atom's place, U its tensor of mean square displacements, and f its scattering strength. For X-rays f starts at the atomic number and falls with sin θ/λ, and for neutrons it's a fixed length, which doesn't grow with the atomic number. Both come from standard tables for neutral, natural atoms. The wavelength is set to λ = 1.5406 Å (copper Kα₁) throughout.

Polymorph F2 is an ensemble of orderings. Patterns were simulated for ordering F2-1 (P1, 46 atoms) and ordering F2-98 (P1, 46 atoms), which stand for 61% and 16% of its weight at 300 K, each for itself and for any uncalculated orderings that are assigned to it. The drawn pattern is their sum with those weights. Each is a periodic ordering, so disorder within a crystal isn't included.

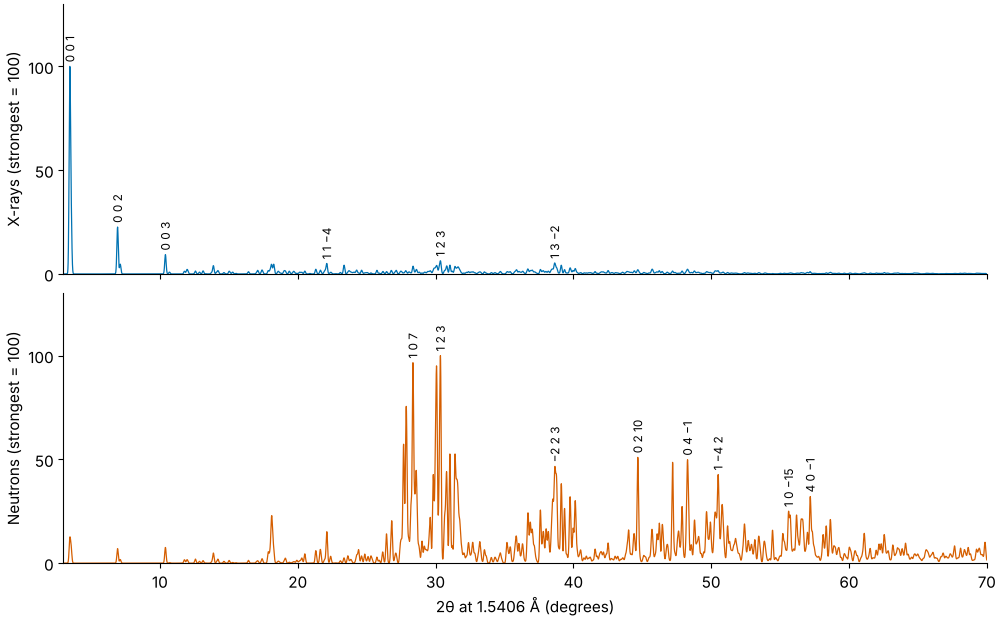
The calculated powder pattern of ordering F2-1 and ordering F2-98, added by their weights as separate crystallites, for X-rays (top) and neutrons (bottom). Lines are given a full width of 0.12°, and some strong peaks are labelled, in the conventional cell of ordering F2-1, by the reflection that adds the most at their top.

### Ordering F2-1

DFT's static cell, in P1, has a = 6.399, b = 7.502 and c = 25.527 Å, with α = 95.6°, β = 91.2° and γ = 90.1°. The thermal strain comes from the learned potential's phonons in twelve strained cells. To first order it is the elastic compliance times Σ E·γ/V, where E is a mode's energy with its zero-point part, γ its Grüneisen tensor and V the volume. At 300 K that gives 0.67%, 0.45% and 0.30% along a, b and c. The cell then has a = 6.441, b = 7.536 and c = 25.604 Å, with α = 95.1°, β = 91.1° and γ = 90.1°, which is 1.5% larger in volume. The fractional coordinates are left as DFT's.

#### Thermal motion

An atom of mass m has U = Σ E·e·e*/(m·ω²), averaged over the mesh's wave vectors and summed over the branches, where E is a mode's energy with its zero-point part and e the atom's part of its eigenvector. These come from the learned potential's harmonic phonons, on a mesh of 12×10×2. A finite mesh misses a little of the longest waves' motion. At 300 K the distinct sites have the following, in Å², with B = 8π²U for the mean.

| Element and Wyckoff letter | x | y | z | Least U | Middle | Greatest | Mean U | B |
| --- | --- | --- | --- | --- | --- | --- | --- | --- |
| Na a | 0.5959 | 0.7323 | 0.3620 | 0.0218 | 0.0266 | 0.0418 | 0.0300 | 2.37 |
| Na a | 0.0395 | 0.2302 | 0.3586 | 0.0212 | 0.0248 | 0.0389 | 0.0283 | 2.24 |
| Cl a | 0.1980 | 0.5987 | 0.5496 | 0.0257 | 0.0273 | 0.0327 | 0.0286 | 2.26 |
| Cl a | 0.3670 | 0.0928 | 0.5473 | 0.0226 | 0.0320 | 0.0435 | 0.0327 | 2.58 |
| Cl a | 0.9383 | 0.2331 | 0.4580 | 0.0267 | 0.0336 | 0.0512 | 0.0372 | 2.93 |
| Cl a | 0.6775 | 0.7329 | 0.4643 | 0.0229 | 0.0350 | 0.0543 | 0.0374 | 2.95 |
| Cl a | 0.2886 | 0.4848 | 0.0893 | 0.0142 | 0.0214 | 0.0387 | 0.0247 | 1.95 |
| Cl a | 0.2971 | 0.9848 | 0.0888 | 0.0139 | 0.0212 | 0.0392 | 0.0248 | 1.95 |
| Cl a | 0.7706 | 0.9281 | 0.9140 | 0.0143 | 0.0200 | 0.0403 | 0.0249 | 1.96 |
| Cl a | 0.7873 | 0.4295 | 0.9141 | 0.0143 | 0.0200 | 0.0408 | 0.0251 | 1.98 |
| Cl a | 0.4022 | 0.0588 | 0.3676 | 0.0184 | 0.0218 | 0.0308 | 0.0237 | 1.87 |
| Cl a | 0.2341 | 0.5549 | 0.3655 | 0.0177 | 0.0216 | 0.0296 | 0.0230 | 1.82 |
| Cl a | 0.7783 | 0.3348 | 0.6401 | 0.0202 | 0.0230 | 0.0417 | 0.0283 | 2.23 |
| Cl a | 0.7163 | 0.8159 | 0.6411 | 0.0206 | 0.0350 | 0.0480 | 0.0345 | 2.73 |
| Cl a | 0.7573 | 0.0439 | 0.1784 | 0.0139 | 0.0195 | 0.0611 | 0.0315 | 2.49 |
| Cl a | 0.8422 | 0.5428 | 0.1774 | 0.0139 | 0.0194 | 0.0604 | 0.0312 | 2.47 |
| Cl a | 0.2497 | 0.4058 | 0.8208 | 0.0146 | 0.0205 | 0.0453 | 0.0268 | 2.11 |
| Cl a | 0.2925 | 0.9093 | 0.8225 | 0.0145 | 0.0213 | 0.0464 | 0.0274 | 2.16 |
| Cl a | 0.2669 | 0.2345 | 0.9557 | 0.0140 | 0.0194 | 0.0431 | 0.0255 | 2.02 |
| Cl a | 0.2975 | 0.7328 | 0.9552 | 0.0140 | 0.0193 | 0.0429 | 0.0254 | 2.00 |
| Cl a | 0.7800 | 0.7694 | 0.0476 | 0.0141 | 0.0185 | 0.0402 | 0.0243 | 1.92 |
| Cl a | 0.7988 | 0.2687 | 0.0474 | 0.0143 | 0.0187 | 0.0398 | 0.0243 | 1.92 |
| Cl a | 0.2313 | 0.2799 | 0.2330 | 0.0138 | 0.0200 | 0.0649 | 0.0329 | 2.60 |
| Cl a | 0.3761 | 0.7821 | 0.2326 | 0.0135 | 0.0200 | 0.0642 | 0.0326 | 2.57 |
| Cl a | 0.7436 | 0.6660 | 0.7770 | 0.0148 | 0.0204 | 0.0507 | 0.0286 | 2.26 |
| Cl a | 0.7810 | 0.1699 | 0.7790 | 0.0148 | 0.0209 | 0.0509 | 0.0289 | 2.28 |
| Cl a | 0.2264 | 0.6743 | 0.6907 | 0.0167 | 0.0274 | 0.0367 | 0.0269 | 2.13 |
| Cl a | 0.2661 | 0.1587 | 0.6851 | 0.0165 | 0.0262 | 0.0414 | 0.0280 | 2.21 |
| Cl a | 0.8833 | 0.9118 | 0.3113 | 0.0144 | 0.0204 | 0.0311 | 0.0220 | 1.73 |
| Cl a | 0.7391 | 0.4144 | 0.3107 | 0.0144 | 0.0202 | 0.0307 | 0.0218 | 1.72 |
| K a | 0.4690 | 0.3600 | 0.4628 | 0.0273 | 0.0322 | 0.0435 | 0.0343 | 2.71 |
| K a | 0.1561 | 0.8480 | 0.4557 | 0.0237 | 0.0335 | 0.0427 | 0.0333 | 2.63 |
| Ca a | 0.0243 | 0.1538 | 0.8668 | 0.0152 | 0.0170 | 0.0189 | 0.0170 | 1.34 |
| Ca a | 0.5246 | 0.6526 | 0.8660 | 0.0155 | 0.0170 | 0.0183 | 0.0169 | 1.34 |
| Ca a | 0.5484 | 0.7450 | 0.1340 | 0.0151 | 0.0162 | 0.0183 | 0.0165 | 1.31 |
| Ca a | 0.0444 | 0.2432 | 0.1339 | 0.0147 | 0.0162 | 0.0188 | 0.0166 | 1.31 |
| Ca a | 0.5584 | 0.1015 | 0.2717 | 0.0157 | 0.0163 | 0.0189 | 0.0170 | 1.34 |
| Ca a | 0.0565 | 0.6011 | 0.2705 | 0.0151 | 0.0160 | 0.0192 | 0.0168 | 1.32 |
| Ca a | 0.5131 | 0.9228 | 0.7312 | 0.0164 | 0.0189 | 0.0230 | 0.0194 | 1.54 |
| Ca a | 0.0074 | 0.4145 | 0.7308 | 0.0168 | 0.0179 | 0.0206 | 0.0184 | 1.45 |
| Ca a | 0.5353 | 0.0129 | 0.0003 | 0.0151 | 0.0165 | 0.0190 | 0.0169 | 1.33 |
| Ca a | 0.0358 | 0.5140 | 0.0008 | 0.0147 | 0.0165 | 0.0195 | 0.0169 | 1.33 |
| Ag a | 0.4655 | 0.5082 | 0.6168 | 0.0230 | 0.0482 | 0.1382 | 0.0698 | 5.51 |
| Ag a | 0.0199 | 0.2864 | 0.5617 | 0.0257 | 0.0340 | 0.0609 | 0.0402 | 3.18 |
| Ag a | 0.1014 | 0.9123 | 0.6132 | 0.0267 | 0.0391 | 0.0493 | 0.0384 | 3.03 |
| Hg a | 0.7652 | 0.9848 | 0.5466 | 0.0232 | 0.0335 | 0.0355 | 0.0308 | 2.43 |

| T (K) | Mean U of Na | Mean U of Cl | Mean U of K | Mean U of Ca | Mean U of Ag | Mean U of Hg |
| --- | --- | --- | --- | --- | --- | --- |
| 0 | 0.0056 | 0.0045 | 0.0050 | 0.0031 | 0.0037 | 0.0022 |
| 100 | 0.0111 | 0.0102 | 0.0121 | 0.0065 | 0.0168 | 0.0104 |
| 200 | 0.0199 | 0.0189 | 0.0228 | 0.0118 | 0.0331 | 0.0206 |
| 300 | 0.0292 | 0.0280 | 0.0338 | 0.0172 | 0.0495 | 0.0308 |
| 400 | 0.0386 | 0.0371 | 0.0449 | 0.0228 | 0.0659 | 0.0410 |
| 600 | 0.0575 | 0.0553 | 0.0671 | 0.0340 | 0.0988 | 0.0614 |
| 900 | 0.0860 | 0.0829 | 0.1005 | 0.0508 | 0.1481 | 0.0921 |

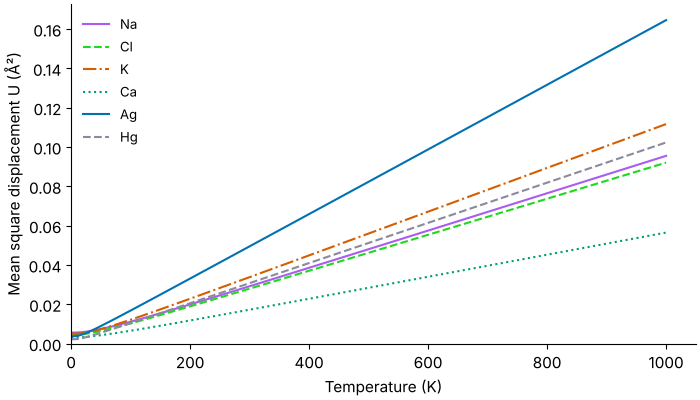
The harmonic mean square displacement along one direction in ordering F2-1, averaged over directions and over each element's atoms. What remains at 0 K is zero-point motion.

#### The strongest X-ray line, worked through

For 0 0 1, d = 25.4973 Å, so 2θ = 3.46° and sin θ/λ = 0.0196 per Å. Each element's sum is over its atoms in the calculated cell of 46, and holds their phases and thermal factors.

| Element | f (electrons) | Sum, real part | Imaginary part |
| --- | --- | --- | --- |
| Na | 10.92 | −1.276 | 1.537 |
| Cl | 16.92 | 1.591 | −0.084 |
| K | 18.86 | −1.933 | 0.506 |
| Ca | 19.84 | 4.164 | 0.007 |
| Ag | 46.86 | −2.423 | −1.698 |
| Hg | 79.79 | −0.956 | −0.288 |

Adding f times each sum gives |F| = 151.9 electrons. The line's strength is |F|² times the number of equivalent reflections, 2, times the Lorentz and polarisation factor (1 + cos²2θ)/(sin²θ·cos θ) = 2188.3. Neutrons have the same form without the factor 1 + cos²2θ.

#### Lines

From 2θ = 3.1° to 70°, 486 distinct reflections reach 1% of the strongest for X-rays or for neutrons. These are the 150 strongest. Reflections that overlap are listed apart.

| h k l | d (Å) | 2θ (°) | Equivalents | X-ray F (electrons) | X-ray strength (strongest = 100) | Neutron F (fm) | Neutron strength (strongest = 100) |
| --- | --- | --- | --- | --- | --- | --- | --- |
| 0 0 1 | 25.4973 | 3.46 | 2 | 151.9 | 100.0 | 7.8 | 12.6 |
| 0 0 2 | 12.7486 | 6.93 | 2 | 148.3 | 23.7 | 12.4 | 7.9 |
| 0 0 3 | 8.4991 | 10.40 | 2 | 143.1 | 9.7 | 19.3 | 8.5 |
| 0 0 4 | 6.3743 | 13.88 | 2 | 124.8 | 4.1 | 20.4 | 5.4 |
| 1 −1 0 | 4.8974 | 18.10 | 2 | 172.5 | 4.6 | 51.7 | 20.5 |
| 1 1 0 | 4.8782 | 18.17 | 2 | 34.6 | 0.2 | 35.4 | 9.6 |
| 1 1 −1 | 4.8568 | 18.25 | 2 | 158.7 | 3.8 | 27.1 | 5.5 |
| 1 −1 3 | 4.3257 | 20.52 | 2 | 109.9 | 1.4 | 28.9 | 5.0 |
| −1 1 3 | 4.1655 | 21.31 | 2 | 146.6 | 2.4 | 34.8 | 6.8 |
| 1 1 3 | 4.1042 | 21.64 | 2 | 109.8 | 1.3 | 30.8 | 5.2 |
| 1 1 −4 | 4.0172 | 22.11 | 2 | 218.0 | 4.8 | 55.4 | 16.0 |
| 0 0 7 | 3.6425 | 24.42 | 2 | 50.0 | 0.2 | 40.5 | 7.0 |
| 1 1 5 | 3.4038 | 26.16 | 2 | 100.5 | 0.7 | 37.1 | 5.2 |
| 0 2 −4 | 3.3683 | 26.44 | 2 | 88.1 | 0.5 | 61.2 | 13.8 |
| 1 1 −6 | 3.3260 | 26.78 | 2 | 121.0 | 1.0 | 38.2 | 5.2 |
| 0 2 3 | 3.3254 | 26.79 | 2 | 95.2 | 0.6 | 41.6 | 6.2 |
| 1 2 0 | 3.2371 | 27.53 | 2 | 118.2 | 0.9 | 43.3 | 6.4 |
| 2 0 0 | 3.2201 | 27.68 | 2 | 80.2 | 0.4 | 136.3 | 62.7 |
| 1 2 −2 | 3.2044 | 27.82 | 2 | 107.4 | 0.7 | 44.4 | 6.6 |
| 2 0 −1 | 3.2024 | 27.84 | 2 | 68.0 | 0.3 | 70.4 | 16.5 |
| 1 0 −7 | 3.1970 | 27.88 | 2 | 75.5 | 0.4 | 131.7 | 57.7 |
| −1 2 1 | 3.1954 | 27.90 | 2 | 50.6 | 0.2 | 40.7 | 5.5 |
| 0 0 8 | 3.1872 | 27.97 | 2 | 21.7 | 0.0 | 48.0 | 7.6 |
| 1 2 1 | 3.1771 | 28.06 | 2 | 115.3 | 0.8 | 55.0 | 9.9 |
| 0 2 −5 | 3.1603 | 28.21 | 2 | 70.0 | 0.3 | 90.0 | 26.3 |
| 1 0 7 | 3.1447 | 28.36 | 2 | 193.8 | 2.3 | 176.2 | 100.0 |
| −1 1 6 | 3.1426 | 28.38 | 2 | 159.7 | 1.5 | 40.0 | 5.1 |
| 0 2 4 | 3.1150 | 28.63 | 2 | 119.2 | 0.8 | 73.1 | 16.9 |
| 1 2 2 | 3.0746 | 29.02 | 2 | 89.1 | 0.5 | 61.3 | 11.6 |
| 1 2 −4 | 2.9928 | 29.83 | 2 | 70.6 | 0.3 | 101.0 | 29.9 |
| 1 −2 4 | 2.9766 | 30.00 | 2 | 198.0 | 2.1 | 129.9 | 48.9 |
| −1 2 3 | 2.9682 | 30.08 | 2 | 232.5 | 2.9 | 175.5 | 88.8 |
| 2 −1 0 | 2.9636 | 30.13 | 2 | 137.1 | 1.0 | 42.3 | 5.1 |
| 2 1 −1 | 2.9533 | 30.24 | 2 | 92.6 | 0.5 | 52.4 | 7.8 |
| 2 −1 1 | 2.9497 | 30.28 | 2 | 212.8 | 2.4 | 89.3 | 22.7 |
| 0 2 −6 | 2.9466 | 30.31 | 2 | 75.5 | 0.3 | 57.9 | 9.5 |
| 1 2 3 | 2.9415 | 30.36 | 2 | 314.1 | 5.1 | 183.6 | 95.5 |
| 2 1 −2 | 2.9127 | 30.67 | 2 | 149.7 | 1.1 | 62.8 | 11.0 |
| 0 2 5 | 2.9017 | 30.79 | 2 | 103.1 | 0.5 | 59.5 | 9.8 |
| 2 −1 2 | 2.8978 | 30.83 | 2 | 236.4 | 2.8 | 95.3 | 25.0 |
| 1 0 −8 | 2.8786 | 31.04 | 2 | 284.7 | 4.0 | 144.8 | 57.0 |
| 1 2 −5 | 2.8468 | 31.40 | 2 | 232.9 | 2.6 | 130.6 | 45.4 |
| 2 1 −3 | 2.8380 | 31.50 | 2 | 136.9 | 0.9 | 65.0 | 11.2 |
| 1 0 8 | 2.8349 | 31.53 | 2 | 161.1 | 1.2 | 92.7 | 22.7 |
| 1 −2 5 | 2.8276 | 31.62 | 2 | 222.1 | 2.4 | 107.6 | 30.4 |
| −1 2 4 | 2.8183 | 31.72 | 2 | 116.2 | 0.6 | 67.5 | 11.9 |
| 2 −1 3 | 2.8137 | 31.78 | 2 | 124.0 | 0.7 | 48.0 | 6.0 |
| 1 1 −8 | 2.7615 | 32.39 | 2 | 144.2 | 0.9 | 58.8 | 8.7 |
| 2 1 −4 | 2.7366 | 32.70 | 2 | 77.3 | 0.3 | 56.8 | 8.0 |
| 0 2 6 | 2.6963 | 33.20 | 2 | 118.3 | 0.6 | 62.1 | 9.2 |
| 0 0 10 | 2.5497 | 35.17 | 2 | 142.1 | 0.8 | 64.2 | 8.9 |
| 0 2 7 | 2.5046 | 35.82 | 2 | 113.7 | 0.5 | 62.3 | 8.1 |
| 2 −2 1 | 2.4477 | 36.69 | 2 | 171.0 | 1.0 | 71.8 | 10.3 |
| 2 2 −1 | 2.4449 | 36.73 | 2 | 184.3 | 1.2 | 87.9 | 15.4 |
| 2 0 −7 | 2.4359 | 36.87 | 2 | 192.1 | 1.3 | 98.4 | 19.1 |
| 2 0 7 | 2.3898 | 37.61 | 2 | 237.1 | 1.8 | 120.7 | 27.8 |
| 1 2 −8 | 2.3764 | 37.83 | 2 | 130.1 | 0.5 | 60.4 | 6.9 |
| 0 2 −9 | 2.3649 | 38.02 | 2 | 147.9 | 0.7 | 73.0 | 10.0 |
| 2 2 2 | 2.3642 | 38.03 | 2 | 66.9 | 0.1 | 54.6 | 5.6 |
| 1 −2 8 | 2.3559 | 38.17 | 2 | 166.1 | 0.9 | 72.0 | 9.6 |
| 1 −3 1 | 2.3420 | 38.41 | 2 | 174.5 | 1.0 | 72.0 | 9.5 |
| 1 3 −1 | 2.3386 | 38.46 | 2 | 187.7 | 1.1 | 79.5 | 11.6 |
| 1 −3 0 | 2.3354 | 38.52 | 2 | 89.4 | 0.2 | 62.0 | 7.0 |
| 2 2 −4 | 2.3353 | 38.52 | 2 | 145.9 | 0.7 | 85.3 | 13.3 |
| 1 3 0 | 2.3292 | 38.63 | 2 | 223.8 | 1.5 | 84.5 | 13.0 |
| 1 3 −2 | 2.3286 | 38.63 | 2 | 219.3 | 1.5 | 57.0 | 5.9 |
| −2 2 3 | 2.3262 | 38.68 | 2 | 229.5 | 1.6 | 109.5 | 21.7 |
| 2 −2 4 | 2.3199 | 38.78 | 2 | 166.7 | 0.9 | 111.1 | 22.2 |
| 0 0 11 | 2.3179 | 38.82 | 2 | 183.0 | 1.0 | 71.3 | 9.2 |
| 1 3 1 | 2.3008 | 39.12 | 2 | 137.0 | 0.6 | 58.8 | 6.1 |
| 2 2 3 | 2.3006 | 39.12 | 2 | 263.6 | 2.1 | 119.6 | 25.4 |
| 2 0 −8 | 2.2873 | 39.36 | 2 | 267.6 | 2.1 | 129.1 | 29.3 |
| 2 2 −5 | 2.2653 | 39.76 | 2 | 287.1 | 2.4 | 135.6 | 31.7 |
| −2 2 4 | 2.2532 | 39.98 | 2 | 200.6 | 1.2 | 98.9 | 16.7 |
| 2 −2 5 | 2.2459 | 40.12 | 2 | 211.4 | 1.3 | 96.8 | 15.9 |
| 2 0 8 | 2.2437 | 40.16 | 2 | 227.0 | 1.5 | 104.4 | 18.4 |
| 2 1 7 | 2.2378 | 40.27 | 2 | 148.6 | 0.6 | 57.1 | 5.5 |
| 0 0 12 | 2.1248 | 42.51 | 2 | 176.8 | 0.8 | 67.5 | 7.0 |
| −1 1 11 | 2.0607 | 43.90 | 2 | 145.5 | 0.5 | 59.6 | 5.1 |
| 0 2 −11 | 2.0558 | 44.01 | 2 | 184.6 | 0.8 | 105.3 | 16.0 |
| 1 1 11 | 2.0371 | 44.44 | 2 | 210.8 | 1.0 | 71.3 | 7.2 |
| 0 2 10 | 2.0267 | 44.68 | 2 | 283.9 | 1.8 | 197.2 | 54.6 |
| 3 1 3 | 1.9842 | 45.69 | 2 | 161.5 | 0.6 | 74.9 | 7.6 |
| 3 −1 4 | 1.9690 | 46.06 | 2 | 155.6 | 0.5 | 64.4 | 5.5 |
| −3 1 4 | 1.9620 | 46.23 | 2 | 141.2 | 0.4 | 89.7 | 10.6 |
| 0 0 13 | 1.9613 | 46.25 | 2 | 156.0 | 0.5 | 75.4 | 7.5 |
| 3 1 −5 | 1.9407 | 46.77 | 2 | 153.8 | 0.5 | 67.9 | 6.0 |
| 3 1 4 | 1.9375 | 46.85 | 2 | 157.4 | 0.5 | 73.0 | 6.9 |
| 0 2 −12 | 1.9241 | 47.20 | 2 | 221.6 | 1.0 | 194.4 | 48.2 |
| −3 1 5 | 1.9109 | 47.54 | 2 | 85.1 | 0.1 | 86.6 | 9.5 |
| 0 2 11 | 1.8979 | 47.89 | 2 | 255.5 | 1.2 | 153.6 | 29.4 |
| 3 1 −6 | 1.8871 | 48.18 | 2 | 136.3 | 0.3 | 69.6 | 6.0 |
| 0 4 −1 | 1.8839 | 48.27 | 2 | 159.6 | 0.5 | 148.0 | 26.9 |
| 3 1 5 | 1.8835 | 48.28 | 2 | 214.1 | 0.9 | 106.4 | 13.9 |
| 0 4 −2 | 1.8809 | 48.35 | 2 | 189.6 | 0.7 | 120.6 | 17.8 |
| 3 0 −7 | 1.8652 | 48.79 | 2 | 113.2 | 0.2 | 74.6 | 6.7 |
| −3 1 6 | 1.8538 | 49.11 | 2 | 110.5 | 0.2 | 72.7 | 6.3 |
| 3 0 7 | 1.8340 | 49.67 | 2 | 122.1 | 0.3 | 111.0 | 14.4 |
| 3 1 −7 | 1.8283 | 49.84 | 2 | 135.7 | 0.3 | 68.7 | 5.5 |
| 3 2 2 | 1.8249 | 49.93 | 2 | 99.7 | 0.2 | 86.7 | 8.7 |
| 3 1 6 | 1.8245 | 49.95 | 2 | 177.6 | 0.5 | 99.1 | 11.4 |
| 3 2 −4 | 1.8157 | 50.20 | 2 | 77.0 | 0.1 | 88.8 | 9.1 |
| 0 4 −5 | 1.8144 | 50.24 | 2 | 178.9 | 0.5 | 76.8 | 6.8 |
| −3 2 3 | 1.8127 | 50.29 | 2 | 209.0 | 0.7 | 116.4 | 15.5 |
| −2 1 11 | 1.8105 | 50.36 | 2 | 195.3 | 0.6 | 78.6 | 7.1 |
| 1 −4 1 | 1.8094 | 50.39 | 2 | 133.9 | 0.3 | 75.3 | 6.5 |
| 1 4 −1 | 1.8068 | 50.47 | 2 | 129.8 | 0.3 | 85.4 | 8.3 |
| 1 −4 2 | 1.8060 | 50.49 | 2 | 185.4 | 0.6 | 106.7 | 13.0 |
| 1 4 −2 | 1.8049 | 50.53 | 2 | 104.2 | 0.2 | 81.6 | 7.6 |
| 3 −2 4 | 1.8049 | 50.53 | 2 | 59.1 | 0.1 | 108.6 | 13.4 |
| 3 −1 7 | 1.8018 | 50.62 | 2 | 92.7 | 0.1 | 71.7 | 5.8 |
| 3 0 −8 | 1.7966 | 50.78 | 2 | 99.9 | 0.2 | 120.2 | 16.3 |
| 3 2 3 | 1.7945 | 50.84 | 2 | 148.6 | 0.4 | 111.6 | 14.0 |
| 3 2 −5 | 1.7829 | 51.20 | 2 | 134.9 | 0.3 | 108.9 | 13.2 |
| −3 2 4 | 1.7782 | 51.34 | 2 | 70.9 | 0.1 | 78.8 | 6.9 |
| 3 −2 5 | 1.7687 | 51.64 | 2 | 92.6 | 0.1 | 70.1 | 5.4 |
| 3 0 8 | 1.7648 | 51.76 | 2 | 115.7 | 0.2 | 81.8 | 7.3 |
| 1 −4 5 | 1.7450 | 52.39 | 2 | 119.7 | 0.2 | 67.8 | 4.9 |
| 1 0 14 | 1.7437 | 52.43 | 2 | 95.2 | 0.1 | 79.6 | 6.8 |
| −1 4 3 | 1.7362 | 52.68 | 2 | 113.0 | 0.2 | 75.5 | 6.1 |
| 2 −2 11 | 1.7212 | 53.17 | 2 | 118.4 | 0.2 | 99.7 | 10.4 |
| −2 1 12 | 1.7127 | 53.46 | 2 | 155.0 | 0.4 | 69.5 | 5.0 |
| 2 2 10 | 1.7019 | 53.82 | 2 | 55.4 | 0.0 | 88.8 | 8.1 |
| 0 4 −8 | 1.6841 | 54.44 | 2 | 24.3 | 0.0 | 86.1 | 7.5 |
| 2 2 −12 | 1.6630 | 55.19 | 2 | 30.2 | 0.0 | 93.6 | 8.6 |
| 1 0 −15 | 1.6514 | 55.61 | 2 | 108.6 | 0.2 | 147.4 | 21.2 |
| −2 2 11 | 1.6479 | 55.74 | 2 | 105.4 | 0.1 | 118.6 | 13.6 |
| 2 −2 12 | 1.6406 | 56.01 | 2 | 27.3 | 0.0 | 73.9 | 5.3 |
| 1 0 15 | 1.6358 | 56.19 | 2 | 135.3 | 0.2 | 147.2 | 20.8 |
| 2 −4 1 | 1.6279 | 56.48 | 2 | 19.1 | 0.0 | 89.4 | 7.6 |
| 1 −4 8 | 1.6267 | 56.53 | 2 | 147.0 | 0.3 | 88.6 | 7.4 |
| 2 4 −1 | 1.6242 | 56.62 | 2 | 30.2 | 0.0 | 80.4 | 6.1 |
| 2 4 −2 | 1.6233 | 56.66 | 2 | 70.9 | 0.1 | 80.4 | 6.1 |
| 2 2 11 | 1.6225 | 56.69 | 2 | 112.8 | 0.2 | 80.8 | 6.2 |
| −1 4 6 | 1.6142 | 57.00 | 2 | 171.7 | 0.4 | 112.5 | 11.9 |
| 4 0 0 | 1.6100 | 57.17 | 2 | 231.9 | 0.7 | 132.7 | 16.4 |
| 4 0 −1 | 1.6088 | 57.22 | 2 | 167.9 | 0.4 | 142.9 | 19.0 |
| 1 4 6 | 1.6056 | 57.34 | 2 | 104.8 | 0.1 | 108.1 | 10.9 |
| 1 4 −9 | 1.5858 | 58.12 | 2 | 74.8 | 0.1 | 107.2 | 10.5 |
| 1 −4 9 | 1.5800 | 58.36 | 2 | 147.9 | 0.3 | 115.4 | 12.0 |
| 2 0 14 | 1.5723 | 58.67 | 2 | 134.6 | 0.2 | 87.3 | 6.8 |
| 2 0 −15 | 1.5153 | 61.11 | 2 | 149.6 | 0.2 | 118.2 | 11.8 |
| 2 4 5 | 1.5056 | 61.55 | 2 | 150.6 | 0.2 | 80.8 | 5.4 |
| 2 0 15 | 1.4914 | 62.19 | 2 | 115.5 | 0.1 | 94.5 | 7.3 |
| 2 −4 8 | 1.4883 | 62.34 | 2 | 106.3 | 0.1 | 85.6 | 6.0 |
| −2 4 6 | 1.4841 | 62.54 | 2 | 164.1 | 0.3 | 110.3 | 9.9 |
| 2 4 6 | 1.4708 | 63.17 | 2 | 79.9 | 0.1 | 87.8 | 6.2 |
| 3 0 14 | 1.3758 | 68.10 | 2 | 139.6 | 0.2 | 93.3 | 6.3 |
| 2 4 9 | 1.3557 | 69.25 | 2 | 160.9 | 0.2 | 85.7 | 5.2 |
| 3 0 −15 | 1.3453 | 69.86 | 2 | 50.6 | 0.0 | 91.2 | 5.8 |

### Ordering F2-98

DFT's static cell, in P1, has a = 6.637, b = 7.409 and c = 24.744 Å, with α = 83.3°, β = 89.8° and γ = 89.6°. The thermal strain comes from the learned potential's phonons in twelve strained cells. To first order it is the elastic compliance times Σ E·γ/V, where E is a mode's energy with its zero-point part, γ its Grüneisen tensor and V the volume. At 300 K that gives 0.02%, 0.76% and 1.00% along a, b and c. The cell then has a = 6.639, b = 7.465 and c = 24.992 Å, with α = 83.0°, β = 89.7° and γ = 89.5°, which is 1.7% larger in volume. The fractional coordinates are left as DFT's.

#### Thermal motion

An atom of mass m has U = Σ E·e·e*/(m·ω²), averaged over the mesh's wave vectors and summed over the branches, where E is a mode's energy with its zero-point part and e the atom's part of its eigenvector. These come from the learned potential's harmonic phonons, on a mesh of 12×10×4. A finite mesh misses a little of the longest waves' motion. At 300 K the distinct sites have the following, in Å², with B = 8π²U for the mean.

| Element and Wyckoff letter | x | y | z | Least U | Middle | Greatest | Mean U | B |
| --- | --- | --- | --- | --- | --- | --- | --- | --- |
| K a | 0.4760 | 0.3833 | 0.5562 | 0.0242 | 0.0285 | 0.0529 | 0.0352 | 2.78 |
| Hg a | 0.3979 | 0.8459 | 0.5849 | 0.0250 | 0.0388 | 0.0759 | 0.0466 | 3.68 |
| Na a | 0.5045 | 0.4496 | 0.3759 | 0.0243 | 0.0289 | 0.0630 | 0.0388 | 3.06 |
| Ag a | 0.9726 | 0.3810 | 0.4619 | 0.0268 | 0.0347 | 0.0587 | 0.0401 | 3.16 |
| Ag a | 0.8090 | 0.8586 | 0.5452 | 0.0273 | 0.0458 | 0.0996 | 0.0576 | 4.55 |
| Na a | 0.9986 | 0.2597 | 0.6286 | 0.0202 | 0.0303 | 0.0872 | 0.0459 | 3.62 |
| Ag a | 0.3946 | 0.8666 | 0.4710 | 0.0248 | 0.0409 | 0.0997 | 0.0551 | 4.35 |
| K a | 0.8991 | 0.9222 | 0.3954 | 0.0239 | 0.0307 | 0.0401 | 0.0316 | 2.50 |
| Ca a | 0.9680 | 0.1370 | 0.1347 | 0.0148 | 0.0162 | 0.0176 | 0.0162 | 1.28 |
| Ca a | 0.4714 | 0.6355 | 0.1355 | 0.0150 | 0.0163 | 0.0180 | 0.0164 | 1.30 |
| Ca a | 0.4680 | 0.7461 | 0.8634 | 0.0147 | 0.0163 | 0.0180 | 0.0163 | 1.29 |
| Ca a | 0.9703 | 0.2518 | 0.8625 | 0.0148 | 0.0169 | 0.0182 | 0.0166 | 1.31 |
| Ca a | 0.4686 | 0.1270 | 0.7277 | 0.0163 | 0.0175 | 0.0204 | 0.0180 | 1.42 |
| Ca a | 0.9781 | 0.6317 | 0.7214 | 0.0157 | 0.0163 | 0.0195 | 0.0172 | 1.36 |
| Ca a | 0.4729 | 0.9045 | 0.2736 | 0.0158 | 0.0170 | 0.0211 | 0.0180 | 1.42 |
| Ca a | 0.9715 | 0.3958 | 0.2753 | 0.0149 | 0.0167 | 0.0205 | 0.0173 | 1.37 |
| Ca a | 0.4666 | 0.0219 | 0.0002 | 0.0146 | 0.0161 | 0.0195 | 0.0167 | 1.32 |
| Ca a | 0.9770 | 0.5211 | 0.0004 | 0.0144 | 0.0160 | 0.0196 | 0.0167 | 1.32 |
| Cl a | 0.6735 | 0.5991 | 0.4612 | 0.0227 | 0.0291 | 0.0505 | 0.0341 | 2.69 |
| Cl a | 0.6399 | 0.1240 | 0.4723 | 0.0225 | 0.0284 | 0.0379 | 0.0296 | 2.34 |
| Cl a | 0.1087 | 0.1292 | 0.5358 | 0.0244 | 0.0283 | 0.0518 | 0.0348 | 2.75 |
| Cl a | 0.1284 | 0.6449 | 0.5134 | 0.0242 | 0.0316 | 0.0628 | 0.0396 | 3.12 |
| Cl a | 0.7420 | 0.5014 | 0.9093 | 0.0135 | 0.0211 | 0.0427 | 0.0258 | 2.03 |
| Cl a | 0.6969 | 0.0033 | 0.9078 | 0.0141 | 0.0208 | 0.0437 | 0.0262 | 2.07 |
| Cl a | 0.2201 | 0.9077 | 0.0877 | 0.0137 | 0.0208 | 0.0393 | 0.0246 | 1.94 |
| Cl a | 0.2220 | 0.4072 | 0.0879 | 0.0141 | 0.0209 | 0.0398 | 0.0249 | 1.97 |
| Cl a | 0.6625 | 0.0861 | 0.6346 | 0.0195 | 0.0223 | 0.0340 | 0.0253 | 1.99 |
| Cl a | 0.7900 | 0.5906 | 0.6258 | 0.0191 | 0.0264 | 0.0326 | 0.0260 | 2.06 |
| Cl a | 0.1380 | 0.2924 | 0.3752 | 0.0208 | 0.0224 | 0.0347 | 0.0259 | 2.05 |
| Cl a | 0.3112 | 0.7958 | 0.3715 | 0.0186 | 0.0278 | 0.0698 | 0.0387 | 3.06 |
| Cl a | 0.2405 | 0.0372 | 0.8174 | 0.0137 | 0.0194 | 0.0582 | 0.0304 | 2.40 |
| Cl a | 0.1981 | 0.5408 | 0.8148 | 0.0143 | 0.0195 | 0.0527 | 0.0289 | 2.28 |
| Cl a | 0.7756 | 0.4179 | 0.1770 | 0.0137 | 0.0199 | 0.0573 | 0.0303 | 2.39 |
| Cl a | 0.6654 | 0.9188 | 0.1755 | 0.0141 | 0.0204 | 0.0567 | 0.0304 | 2.40 |
| Cl a | 0.7442 | 0.2331 | 0.0436 | 0.0140 | 0.0181 | 0.0442 | 0.0254 | 2.01 |
| Cl a | 0.6982 | 0.7326 | 0.0442 | 0.0136 | 0.0187 | 0.0436 | 0.0253 | 2.00 |
| Cl a | 0.2335 | 0.7759 | 0.9522 | 0.0138 | 0.0184 | 0.0440 | 0.0254 | 2.01 |
| Cl a | 0.2094 | 0.2769 | 0.9506 | 0.0136 | 0.0188 | 0.0440 | 0.0255 | 2.01 |
| Cl a | 0.7802 | 0.3189 | 0.7637 | 0.0141 | 0.0198 | 0.0663 | 0.0334 | 2.64 |
| Cl a | 0.6817 | 0.8193 | 0.7691 | 0.0143 | 0.0201 | 0.0574 | 0.0306 | 2.41 |
| Cl a | 0.2835 | 0.6123 | 0.2343 | 0.0142 | 0.0212 | 0.0559 | 0.0304 | 2.40 |
| Cl a | 0.1544 | 0.1099 | 0.2331 | 0.0136 | 0.0196 | 0.0691 | 0.0341 | 2.69 |
| Cl a | 0.7744 | 0.6733 | 0.3114 | 0.0140 | 0.0266 | 0.0332 | 0.0246 | 1.94 |
| Cl a | 0.6531 | 0.1862 | 0.3140 | 0.0152 | 0.0249 | 0.0351 | 0.0251 | 1.98 |
| Cl a | 0.1790 | 0.9323 | 0.6783 | 0.0146 | 0.0271 | 0.0350 | 0.0256 | 2.02 |
| Cl a | 0.2827 | 0.4311 | 0.6764 | 0.0157 | 0.0233 | 0.0293 | 0.0228 | 1.80 |

| T (K) | Mean U of K | Mean U of Hg | Mean U of Na | Mean U of Ag | Mean U of Ca | Mean U of Cl |
| --- | --- | --- | --- | --- | --- | --- |
| 0 | 0.0047 | 0.0027 | 0.0065 | 0.0037 | 0.0031 | 0.0045 |
| 100 | 0.0120 | 0.0157 | 0.0155 | 0.0173 | 0.0064 | 0.0105 |
| 200 | 0.0226 | 0.0311 | 0.0287 | 0.0341 | 0.0116 | 0.0194 |
| 300 | 0.0334 | 0.0466 | 0.0423 | 0.0509 | 0.0169 | 0.0287 |
| 400 | 0.0443 | 0.0621 | 0.0561 | 0.0678 | 0.0224 | 0.0381 |
| 600 | 0.0663 | 0.0931 | 0.0838 | 0.1017 | 0.0334 | 0.0568 |
| 900 | 0.0993 | 0.1396 | 0.1254 | 0.1524 | 0.0500 | 0.0851 |

#### The strongest X-ray line, worked through

For 0 0 1, d = 24.8033 Å, so 2θ = 3.56° and sin θ/λ = 0.0202 per Å. Each element's sum is over its atoms in the calculated cell of 46, and holds their phases and thermal factors.

| Element | f (electrons) | Sum, real part | Imaginary part |
| --- | --- | --- | --- |
| K | 18.85 | −1.728 | 0.264 |
| Hg | 79.78 | −0.860 | −0.508 |
| Na | 10.92 | −1.399 | −0.019 |
| Ag | 46.85 | −2.910 | 0.137 |
| Ca | 19.84 | 3.998 | −0.009 |
| Cl | 16.92 | 0.984 | −0.008 |

Adding f times each sum gives |F| = 159.6 electrons. The line's strength is |F|² times the number of equivalent reflections, 2, times the Lorentz and polarisation factor (1 + cos²2θ)/(sin²θ·cos θ) = 2070.6. Neutrons have the same form without the factor 1 + cos²2θ.

#### Lines

From 2θ = 3.1° to 70°, 457 distinct reflections reach 1% of the strongest for X-rays or for neutrons. These are the 150 strongest. Reflections that overlap are listed apart.

| h k l | d (Å) | 2θ (°) | Equivalents | X-ray F (electrons) | X-ray strength (strongest = 100) | Neutron F (fm) | Neutron strength (strongest = 100) |
| --- | --- | --- | --- | --- | --- | --- | --- |
| 0 0 1 | 24.8033 | 3.56 | 2 | 159.6 | 100.0 | 12.3 | 25.0 |
| 0 0 2 | 12.4017 | 7.12 | 2 | 134.8 | 17.8 | 12.3 | 6.2 |
| 1 1 0 | 4.9621 | 17.86 | 2 | 196.2 | 5.8 | 50.3 | 16.8 |
| 1 −1 0 | 4.9262 | 17.99 | 2 | 200.5 | 6.0 | 49.8 | 16.3 |
| 1 1 −3 | 4.1033 | 21.64 | 2 | 116.6 | 1.4 | 32.6 | 4.9 |
| 1 −1 3 | 4.0934 | 21.69 | 2 | 120.8 | 1.5 | 30.7 | 4.3 |
| 0 2 1 | 3.7311 | 23.83 | 2 | 154.6 | 2.0 | 34.6 | 4.5 |
| 0 0 7 | 3.5433 | 25.11 | 2 | 83.7 | 0.5 | 49.9 | 8.5 |
| 1 0 −6 | 3.5026 | 25.41 | 2 | 51.2 | 0.2 | 35.9 | 4.3 |
| 0 2 −2 | 3.4360 | 25.91 | 2 | 133.5 | 1.2 | 38.8 | 4.9 |
| 2 0 0 | 3.3192 | 26.84 | 2 | 81.7 | 0.4 | 124.8 | 47.1 |
| 2 0 1 | 3.2916 | 27.07 | 2 | 152.9 | 1.5 | 48.9 | 7.1 |
| 2 0 −1 | 3.2880 | 27.10 | 2 | 95.1 | 0.6 | 37.7 | 4.2 |
| 0 2 −3 | 3.2360 | 27.54 | 2 | 39.4 | 0.1 | 60.8 | 10.6 |
| −1 2 2 | 3.2037 | 27.83 | 2 | 104.0 | 0.7 | 50.7 | 7.3 |
| 0 2 5 | 3.1593 | 28.22 | 2 | 17.8 | 0.0 | 48.8 | 6.5 |
| 1 2 3 | 3.1395 | 28.41 | 2 | 102.3 | 0.6 | 45.0 | 5.5 |
| 1 0 7 | 3.1313 | 28.48 | 2 | 180.1 | 1.9 | 177.4 | 85.0 |
| 1 0 −7 | 3.1205 | 28.58 | 2 | 241.1 | 3.3 | 193.1 | 100.0 |
| 1 2 −2 | 3.0585 | 29.17 | 2 | 185.1 | 1.9 | 98.3 | 24.9 |
| 1 1 −6 | 3.0510 | 29.25 | 2 | 144.8 | 1.1 | 41.4 | 4.4 |
| 1 −2 2 | 3.0445 | 29.31 | 2 | 85.0 | 0.4 | 76.8 | 15.1 |
| 2 1 0 | 3.0373 | 29.38 | 2 | 132.2 | 0.9 | 54.5 | 7.6 |
| 2 1 1 | 3.0347 | 29.41 | 2 | 119.6 | 0.8 | 45.3 | 5.2 |
| 0 2 −4 | 3.0215 | 29.54 | 2 | 91.7 | 0.4 | 72.6 | 13.3 |
| 2 −1 0 | 3.0209 | 29.55 | 2 | 123.7 | 0.8 | 44.8 | 5.1 |
| −2 1 1 | 3.0154 | 29.60 | 2 | 128.0 | 0.9 | 44.8 | 5.0 |
| 1 2 4 | 3.0135 | 29.62 | 2 | 268.6 | 3.8 | 161.4 | 65.3 |
| 2 1 −1 | 2.9954 | 29.80 | 2 | 166.6 | 1.4 | 48.7 | 5.9 |
| −1 2 4 | 2.9919 | 29.84 | 2 | 135.5 | 1.0 | 120.3 | 35.8 |
| −1 1 7 | 2.9896 | 29.86 | 2 | 172.8 | 1.5 | 55.3 | 7.5 |
| 2 −1 1 | 2.9822 | 29.94 | 2 | 150.3 | 1.2 | 59.3 | 8.6 |
| −2 1 2 | 2.9667 | 30.10 | 2 | 143.9 | 1.1 | 43.8 | 4.7 |
| 0 2 6 | 2.9437 | 30.34 | 2 | 87.2 | 0.4 | 43.4 | 4.5 |
| 1 2 −3 | 2.9143 | 30.65 | 2 | 109.2 | 0.6 | 114.7 | 30.9 |
| 2 1 −2 | 2.9140 | 30.66 | 2 | 103.7 | 0.5 | 50.9 | 6.1 |
| 2 −1 2 | 2.9044 | 30.76 | 2 | 79.9 | 0.3 | 54.0 | 6.8 |
| 1 −2 3 | 2.9034 | 30.77 | 2 | 272.5 | 3.6 | 160.4 | 60.0 |
| −2 1 3 | 2.8805 | 31.02 | 2 | 141.9 | 1.0 | 46.7 | 5.0 |
| 1 2 5 | 2.8626 | 31.22 | 2 | 117.8 | 0.7 | 92.9 | 19.6 |
| −1 2 5 | 2.8430 | 31.44 | 2 | 192.4 | 1.7 | 131.0 | 38.5 |
| 1 0 8 | 2.8136 | 31.78 | 2 | 194.1 | 1.7 | 91.6 | 18.4 |
| 0 2 −5 | 2.8079 | 31.84 | 2 | 97.2 | 0.4 | 64.7 | 9.2 |
| 1 0 −8 | 2.8047 | 31.88 | 2 | 163.9 | 1.2 | 76.7 | 12.8 |
| 2 1 −3 | 2.8025 | 31.91 | 2 | 50.6 | 0.1 | 52.4 | 6.0 |
| 2 −1 3 | 2.7961 | 31.98 | 2 | 65.2 | 0.2 | 52.0 | 5.9 |
| 2 1 4 | 2.7878 | 32.08 | 2 | 85.8 | 0.3 | 53.4 | 6.1 |
| 1 −1 7 | 2.7754 | 32.23 | 2 | 209.3 | 1.9 | 49.7 | 5.3 |
| 1 1 −7 | 2.7741 | 32.24 | 2 | 149.0 | 1.0 | 49.3 | 5.2 |
| −2 1 4 | 2.7664 | 32.33 | 2 | 125.8 | 0.7 | 54.1 | 6.2 |
| 1 2 −4 | 2.7541 | 32.48 | 2 | 94.2 | 0.4 | 57.9 | 7.1 |
| 1 −2 4 | 2.7460 | 32.58 | 2 | 117.7 | 0.6 | 51.2 | 5.5 |
| −1 1 8 | 2.7218 | 32.88 | 2 | 205.1 | 1.8 | 64.6 | 8.6 |
| 0 2 −6 | 2.6049 | 34.40 | 2 | 129.3 | 0.6 | 51.3 | 5.0 |
| 1 −2 5 | 2.5832 | 34.70 | 2 | 133.1 | 0.7 | 55.5 | 5.7 |
| 1 0 9 | 2.5491 | 35.18 | 2 | 132.1 | 0.6 | 48.1 | 4.2 |
| 0 2 8 | 2.5352 | 35.38 | 2 | 167.3 | 1.0 | 58.2 | 6.1 |
| 2 2 1 | 2.4898 | 36.04 | 2 | 318.2 | 3.5 | 133.4 | 31.0 |
| 2 2 0 | 2.4810 | 36.18 | 2 | 158.3 | 0.9 | 55.5 | 5.3 |
| 2 2 2 | 2.4736 | 36.29 | 2 | 175.4 | 1.0 | 55.6 | 5.3 |
| −2 2 1 | 2.4701 | 36.34 | 2 | 238.7 | 1.9 | 99.8 | 17.1 |
| 2 −2 1 | 2.4324 | 36.92 | 2 | 186.7 | 1.1 | 60.4 | 6.1 |
| 2 0 7 | 2.4274 | 37.00 | 2 | 261.7 | 2.2 | 127.8 | 27.1 |
| 1 2 −6 | 2.4269 | 37.01 | 2 | 106.4 | 0.4 | 70.0 | 8.1 |
| 1 −2 6 | 2.4228 | 37.08 | 2 | 154.1 | 0.8 | 72.0 | 8.6 |
| 2 0 −7 | 2.4174 | 37.16 | 2 | 248.0 | 2.0 | 117.0 | 22.5 |
| 2 −2 2 | 2.3806 | 37.76 | 2 | 226.4 | 1.6 | 102.7 | 16.9 |
| 1 2 8 | 2.3750 | 37.85 | 2 | 183.3 | 1.0 | 96.2 | 14.7 |
| 2 2 4 | 2.3742 | 37.86 | 2 | 126.8 | 0.5 | 65.9 | 6.9 |
| −1 2 8 | 2.3618 | 38.07 | 2 | 127.5 | 0.5 | 74.3 | 8.7 |
| −2 2 4 | 2.3532 | 38.21 | 2 | 198.2 | 1.2 | 109.3 | 18.7 |
| 1 3 1 | 2.3354 | 38.52 | 2 | 240.1 | 1.7 | 87.4 | 11.8 |
| −1 3 1 | 2.3236 | 38.72 | 2 | 240.6 | 1.7 | 91.9 | 12.9 |
| 2 2 −3 | 2.3226 | 38.74 | 2 | 253.4 | 1.9 | 144.8 | 32.0 |
| 2 −2 3 | 2.3116 | 38.93 | 2 | 153.6 | 0.7 | 89.3 | 12.0 |
| 2 2 5 | 2.2986 | 39.16 | 2 | 190.2 | 1.0 | 110.2 | 18.2 |
| −2 2 5 | 2.2783 | 39.52 | 2 | 212.9 | 1.3 | 95.8 | 13.5 |
| 2 0 8 | 2.2704 | 39.67 | 2 | 107.1 | 0.3 | 68.4 | 6.8 |
| 2 0 −8 | 2.2610 | 39.84 | 2 | 210.4 | 1.2 | 90.3 | 11.8 |
| 2 −2 4 | 2.2300 | 40.42 | 2 | 126.5 | 0.4 | 70.7 | 7.1 |
| 0 2 10 | 2.1886 | 41.22 | 2 | 183.5 | 0.9 | 76.9 | 8.1 |
| 1 −1 10 | 2.1488 | 42.01 | 2 | 214.0 | 1.1 | 75.6 | 7.6 |
| 1 1 −10 | 2.1467 | 42.06 | 2 | 153.1 | 0.6 | 60.5 | 4.8 |
| 2 −2 5 | 2.1404 | 42.19 | 2 | 90.6 | 0.2 | 57.3 | 4.3 |
| 1 1 11 | 2.1220 | 42.57 | 2 | 187.9 | 0.8 | 60.6 | 4.7 |
| 0 2 11 | 2.0402 | 44.37 | 2 | 269.4 | 1.6 | 144.6 | 25.1 |
| 3 1 −3 | 2.0385 | 44.40 | 2 | 165.7 | 0.6 | 78.2 | 7.3 |
| 3 1 4 | 2.0343 | 44.50 | 2 | 177.3 | 0.7 | 83.6 | 8.3 |
| −3 1 4 | 2.0218 | 44.79 | 2 | 145.2 | 0.4 | 69.3 | 5.7 |
| 3 −1 4 | 1.9839 | 45.69 | 2 | 116.7 | 0.3 | 62.2 | 4.4 |
| 3 1 5 | 1.9812 | 45.76 | 2 | 120.5 | 0.3 | 81.7 | 7.6 |
| −3 1 5 | 1.9685 | 46.07 | 2 | 153.6 | 0.5 | 98.1 | 10.8 |
| 0 2 −10 | 1.9534 | 46.45 | 2 | 348.2 | 2.4 | 210.1 | 48.9 |
| 3 −1 5 | 1.9249 | 47.18 | 2 | 81.1 | 0.1 | 63.3 | 4.3 |
| −3 1 6 | 1.9077 | 47.63 | 2 | 133.1 | 0.3 | 83.7 | 7.4 |
| 0 2 12 | 1.9070 | 47.65 | 2 | 210.1 | 0.8 | 186.3 | 36.8 |
| 3 0 7 | 1.8804 | 48.37 | 2 | 221.9 | 0.9 | 124.9 | 16.1 |
| 3 0 −7 | 1.8734 | 48.56 | 2 | 166.3 | 0.5 | 116.7 | 14.0 |
| 0 4 2 | 1.8656 | 48.78 | 2 | 78.2 | 0.1 | 88.8 | 8.0 |
| 0 4 1 | 1.8641 | 48.82 | 2 | 304.1 | 1.6 | 158.6 | 25.6 |
| 3 −1 6 | 1.8604 | 48.92 | 2 | 66.3 | 0.1 | 69.0 | 4.8 |
| 3 1 −6 | 1.8602 | 48.92 | 2 | 129.5 | 0.3 | 80.8 | 6.6 |
| 3 2 4 | 1.8567 | 49.02 | 2 | 72.7 | 0.1 | 94.6 | 9.1 |
| 0 4 3 | 1.8565 | 49.03 | 2 | 151.6 | 0.4 | 64.6 | 4.2 |
| 3 1 7 | 1.8543 | 49.09 | 2 | 165.4 | 0.5 | 92.4 | 8.6 |
| −3 1 7 | 1.8420 | 49.44 | 2 | 76.8 | 0.1 | 71.3 | 5.1 |
| −3 2 4 | 1.8416 | 49.45 | 2 | 124.4 | 0.3 | 66.0 | 4.3 |
| 3 2 −3 | 1.8306 | 49.77 | 2 | 155.0 | 0.4 | 89.1 | 7.8 |
| 0 2 −11 | 1.8292 | 49.81 | 2 | 66.8 | 0.1 | 72.8 | 5.2 |
| 3 −2 3 | 1.8226 | 50.00 | 2 | 68.4 | 0.1 | 89.1 | 7.8 |
| 3 2 5 | 1.8200 | 50.08 | 2 | 129.6 | 0.3 | 76.9 | 5.8 |
| 0 4 5 | 1.8093 | 50.40 | 2 | 153.4 | 0.4 | 83.2 | 6.7 |
| −3 2 5 | 1.8049 | 50.53 | 2 | 82.1 | 0.1 | 102.4 | 10.1 |
| 0 4 −2 | 1.8000 | 50.67 | 2 | 163.8 | 0.4 | 86.0 | 7.1 |
| 1 4 1 | 1.7983 | 50.73 | 2 | 80.3 | 0.1 | 84.7 | 6.8 |
| −1 4 1 | 1.7911 | 50.94 | 2 | 95.5 | 0.1 | 89.4 | 7.6 |
| 0 0 14 | 1.7717 | 51.54 | 2 | 70.9 | 0.1 | 75.7 | 5.3 |
| 1 2 −11 | 1.7636 | 51.80 | 2 | 144.5 | 0.3 | 87.4 | 7.0 |
| 1 −2 11 | 1.7634 | 51.80 | 2 | 24.4 | 0.0 | 74.5 | 5.1 |
| 1 4 5 | 1.7495 | 52.25 | 2 | 44.9 | 0.0 | 76.2 | 5.3 |
| 1 4 −2 | 1.7401 | 52.55 | 2 | 125.4 | 0.2 | 85.1 | 6.5 |
| 1 0 14 | 1.7135 | 53.43 | 2 | 184.2 | 0.5 | 129.3 | 14.7 |
| 1 0 −14 | 1.7100 | 53.55 | 2 | 127.1 | 0.2 | 117.1 | 12.0 |
| 2 2 −10 | 1.6839 | 54.44 | 2 | 38.3 | 0.0 | 72.1 | 4.4 |
| 0 4 8 | 1.6834 | 54.46 | 2 | 143.3 | 0.3 | 94.5 | 7.6 |
| 2 −2 10 | 1.6831 | 54.47 | 2 | 52.7 | 0.0 | 81.4 | 5.6 |
| 0 4 −5 | 1.6695 | 54.95 | 2 | 76.1 | 0.1 | 78.4 | 5.1 |
| 4 0 0 | 1.6596 | 55.31 | 2 | 181.8 | 0.4 | 109.7 | 10.0 |
| 2 2 12 | 1.6590 | 55.33 | 2 | 105.1 | 0.1 | 109.0 | 9.8 |
| 4 0 1 | 1.6563 | 55.43 | 2 | 120.1 | 0.2 | 91.7 | 7.0 |
| 4 0 −1 | 1.6554 | 55.46 | 2 | 141.0 | 0.3 | 100.4 | 8.3 |
| 3 −1 9 | 1.6538 | 55.52 | 2 | 133.0 | 0.2 | 71.7 | 4.2 |
| −2 2 12 | 1.6481 | 55.73 | 2 | 69.3 | 0.1 | 108.7 | 9.7 |
| −2 4 2 | 1.6208 | 56.75 | 2 | 73.6 | 0.1 | 76.5 | 4.7 |
| 1 0 15 | 1.6061 | 57.32 | 2 | 68.8 | 0.1 | 92.0 | 6.6 |
| 1 0 −15 | 1.6030 | 57.44 | 2 | 71.6 | 0.1 | 90.4 | 6.4 |
| 4 1 −2 | 1.6019 | 57.48 | 2 | 123.2 | 0.2 | 78.5 | 4.8 |
| 1 4 9 | 1.5886 | 58.01 | 2 | 128.9 | 0.2 | 86.6 | 5.8 |
| −1 4 9 | 1.5821 | 58.27 | 2 | 135.7 | 0.2 | 98.6 | 7.4 |
| 1 4 −6 | 1.5737 | 58.61 | 2 | 113.1 | 0.1 | 120.6 | 11.0 |
| 1 −4 6 | 1.5703 | 58.75 | 2 | 53.0 | 0.0 | 97.3 | 7.1 |
| 2 0 14 | 1.5657 | 58.94 | 2 | 122.3 | 0.2 | 92.8 | 6.5 |
| 2 0 −14 | 1.5603 | 59.17 | 2 | 123.2 | 0.2 | 100.4 | 7.5 |
| 2 4 8 | 1.5067 | 61.49 | 2 | 126.7 | 0.2 | 91.3 | 5.9 |
| 2 −4 5 | 1.4884 | 62.33 | 2 | 108.9 | 0.1 | 101.6 | 7.1 |
| 3 −3 6 | 1.4867 | 62.41 | 2 | 166.1 | 0.3 | 78.4 | 4.2 |
| 2 0 15 | 1.4825 | 62.61 | 2 | 165.4 | 0.3 | 103.3 | 7.3 |
| 2 0 −15 | 1.4776 | 62.84 | 2 | 154.6 | 0.2 | 86.9 | 5.2 |
| −2 4 9 | 1.4598 | 63.70 | 2 | 155.8 | 0.2 | 85.7 | 4.9 |
| 2 4 12 | 1.3499 | 69.59 | 2 | 156.9 | 0.2 | 94.7 | 5.3 |

### Limits

As a test, six supercells were drawn from the harmonic phonons' own distribution of displacements, with zero-point motion. This is the rms force that the harmonic constants miss in them, as a share of the whole, at the first of 100, 300 and 600 K where it passes 40%. The test's supercell is smaller than the phonons', and has harmonic constants of its own. A large share need not shift an element's mean frequency much.

| T (K) | All atoms of ordering F2-1 | Na | Cl | K | Ca | Ag | Hg |
| --- | --- | --- | --- | --- | --- | --- | --- |
| 300 | 37% | 39% | 36% | 48% | 31% | 57% | 52% |
| 600 | 61% | 55% | 57% | 68% | 42% | 87% | 77% |

| T (K) | All atoms of ordering F2-98 | K | Hg | Na | Ag | Ca | Cl |
| --- | --- | --- | --- | --- | --- | --- | --- |
| 100 | 24% | 26% | 51% | 27% | 44% | 21% | 22% |
| 300 | 46% | 40% | 82% | 41% | 75% | 31% | 38% |

Texture, absorption, anomalous scattering and diffuse scattering are left out. Each ordering is periodic, so lines that come only from its order would be weaker, broader or absent in a disordered sample. The neutron pattern is the nuclei's alone, with no magnetic lines. Neutrons are strongly absorbed by natural Hg, and that absorption is left out. In ordering F2-1 61% of the rms force at 600 K isn't harmonic, so its values at that temperature and above are rough. For Ag in ordering F2-1 57% of the rms force isn't harmonic at 300 K, so that element's motion is rough from there. In ordering F2-98 46% of the rms force at 300 K isn't harmonic, so its values at that temperature and above are rough. For Hg in ordering F2-98 51% of the rms force isn't harmonic at 100 K, so that element's motion is rough from there. No separate long-range electric term is added to the phonons, so the splitting of longitudinal from transverse optical modes is missing at Γ and rough near it.

## Local structure and the atoms' vibrations of polymorph F2

The phonons here are calculated in the learned interatomic potential that was used for the structure search.

Total scattering and X-ray absorption fine structure see distances between atoms, blurred by vibration. Neighbours tend to move together, so the blur is less than their separate motions would give. For two atoms joined by the unit vector d, the mean square relative displacement is σ² = d·U₁·d + d·U₂·d − 2⟨(d·u₁)(d·u₂)⟩, where U is an atom's own mean square displacement and the last term is summed over all the phonons with their phases.

Polymorph F2 is an ensemble of orderings. This covers ordering F2-1 (P1, 46 atoms) and ordering F2-98 (P1, 46 atoms), which stand for 61% and 16% of its weight at 300 K, each for itself and for any uncalculated orderings that are assigned to it.

### Ordering F2-1

The phonons are the learned potential's, from a supercell of 1610 atoms and a mesh of 12×10×2 wave vectors. Distances are those of its static structure, with no thermal expansion.

#### Near contacts

Each row is a set of contacts that symmetry makes equal, in the first shell of its two elements. Two elements are listed if their shortest distance is within 1.25 times the larger of their nearest-neighbour distances. A shell ends at the widest gap in their distances that begins within 1.35 times the shortest. σ² is in Å². The last column is the share of the two atoms' separate motion at 300 K that their moving together removes.

| Pair | Length (Å) | In the primitive cell | σ² at 20 K | σ² at 100 K | σ² at 200 K | σ² at 300 K | σ² at 450 K | σ² at 600 K | Correlation |
| --- | --- | --- | --- | --- | --- | --- | --- | --- | --- |
| Na–Cl | 2.617 | 1 | 0.0058 | 0.0066 | 0.0096 | 0.0132 | 0.0190 | 0.0250 | 79% |
| Na–Cl | 2.648 | 1 | 0.0062 | 0.0071 | 0.0105 | 0.0146 | 0.0211 | 0.0278 | 80% |
| Na–Cl | 2.666 | 1 | 0.0058 | 0.0068 | 0.0100 | 0.0138 | 0.0200 | 0.0262 | 70% |
| Na–Cl | 2.679 | 1 | 0.0060 | 0.0071 | 0.0106 | 0.0148 | 0.0214 | 0.0282 | 69% |
| Na–Cl | 2.707 | 1 | 0.0062 | 0.0074 | 0.0112 | 0.0157 | 0.0227 | 0.0300 | 66% |
| Na–Cl | 2.707 | 1 | 0.0062 | 0.0075 | 0.0112 | 0.0157 | 0.0228 | 0.0300 | 65% |
| Na–Cl | 2.735 | 1 | 0.0067 | 0.0082 | 0.0125 | 0.0177 | 0.0257 | 0.0339 | 61% |
| Na–Cl | 2.745 | 1 | 0.0069 | 0.0086 | 0.0135 | 0.0190 | 0.0277 | 0.0366 | 60% |
| Na–Cl | 2.764 | 1 | 0.0069 | 0.0086 | 0.0134 | 0.0189 | 0.0276 | 0.0365 | 58% |
| Na–Cl | 2.799 | 1 | 0.0074 | 0.0097 | 0.0155 | 0.0221 | 0.0324 | 0.0428 | 53% |
| K–Na | 3.786 | 1 | 0.0084 | 0.0131 | 0.0225 | 0.0327 | 0.0482 | 0.0639 | 39% |
| K–Na | 3.824 | 1 | 0.0089 | 0.0146 | 0.0254 | 0.0370 | 0.0548 | 0.0727 | 39% |
| K–Na | 4.047 | 1 | 0.0087 | 0.0144 | 0.0251 | 0.0366 | 0.0541 | 0.0718 | 37% |
| K–Na | 4.058 | 1 | 0.0091 | 0.0157 | 0.0276 | 0.0402 | 0.0596 | 0.0791 | 31% |
| K–Na | 4.278 | 1 | 0.0107 | 0.0200 | 0.0363 | 0.0532 | 0.0791 | 0.1051 | 33% |
| K–Na | 4.573 | 1 | 0.0104 | 0.0194 | 0.0349 | 0.0513 | 0.0761 | 0.1011 | 32% |
| K–Cl | 3.082 | 1 | 0.0060 | 0.0080 | 0.0131 | 0.0188 | 0.0276 | 0.0365 | 61% |
| K–Cl | 3.089 | 1 | 0.0064 | 0.0088 | 0.0146 | 0.0211 | 0.0310 | 0.0411 | 68% |
| K–Cl | 3.093 | 1 | 0.0065 | 0.0092 | 0.0153 | 0.0221 | 0.0326 | 0.0432 | 64% |
| K–Cl | 3.132 | 1 | 0.0075 | 0.0112 | 0.0194 | 0.0283 | 0.0418 | 0.0555 | 64% |
| K–Cl | 3.137 | 1 | 0.0073 | 0.0108 | 0.0186 | 0.0270 | 0.0399 | 0.0529 | 63% |
| K–Cl | 3.163 | 1 | 0.0071 | 0.0103 | 0.0177 | 0.0256 | 0.0378 | 0.0502 | 53% |
| K–Cl | 3.173 | 1 | 0.0072 | 0.0116 | 0.0203 | 0.0295 | 0.0437 | 0.0580 | 51% |
| K–Cl | 3.180 | 1 | 0.0078 | 0.0122 | 0.0213 | 0.0311 | 0.0461 | 0.0612 | 53% |
| K–Cl | 3.184 | 1 | 0.0081 | 0.0132 | 0.0234 | 0.0343 | 0.0508 | 0.0675 | 56% |
| K–Cl | 3.212 | 1 | 0.0079 | 0.0128 | 0.0226 | 0.0331 | 0.0490 | 0.0650 | 46% |
| K–Cl | 3.345 | 1 | 0.0086 | 0.0156 | 0.0283 | 0.0415 | 0.0617 | 0.0820 | 25% |
| K–Cl | 3.347 | 1 | 0.0086 | 0.0155 | 0.0280 | 0.0411 | 0.0611 | 0.0812 | 25% |
| K–Cl | 3.477 | 1 | 0.0137 | 0.0339 | 0.0647 | 0.0962 | 0.1437 | 0.1913 | −7% |
| K–Cl | 3.569 | 1 | 0.0140 | 0.0355 | 0.0678 | 0.1008 | 0.1506 | 0.2005 | −11% |
| Ca–Cl | 2.683 | 1 | 0.0037 | 0.0042 | 0.0058 | 0.0078 | 0.0112 | 0.0146 | 79% |
| Ca–Cl | 2.699 | 1 | 0.0037 | 0.0041 | 0.0057 | 0.0078 | 0.0111 | 0.0145 | 75% |
| Ca–Cl | 2.702 | 1 | 0.0039 | 0.0044 | 0.0062 | 0.0084 | 0.0120 | 0.0157 | 78% |
| Ca–Cl | 2.703 | 1 | 0.0037 | 0.0041 | 0.0056 | 0.0076 | 0.0108 | 0.0142 | 74% |
| Ca–Cl | 2.705 | 1 | 0.0038 | 0.0042 | 0.0058 | 0.0078 | 0.0112 | 0.0146 | 74% |
| Ca–Cl | 2.706 | 1 | 0.0038 | 0.0042 | 0.0058 | 0.0079 | 0.0113 | 0.0147 | 74% |
| Ca–Cl | 2.706 | 1 | 0.0038 | 0.0042 | 0.0058 | 0.0079 | 0.0113 | 0.0148 | 75% |
| Ca–Cl | 2.707 | 1 | 0.0038 | 0.0042 | 0.0058 | 0.0079 | 0.0113 | 0.0148 | 73% |
| Ca–Cl | 2.707 | 1 | 0.0038 | 0.0042 | 0.0058 | 0.0079 | 0.0113 | 0.0148 | 74% |
| Ca–Cl | 2.707 | 1 | 0.0039 | 0.0043 | 0.0060 | 0.0081 | 0.0116 | 0.0152 | 77% |
| Ca–Cl | 2.708 | 1 | 0.0039 | 0.0043 | 0.0060 | 0.0081 | 0.0116 | 0.0152 | 78% |
| Ca–Cl | 2.709 | 1 | 0.0038 | 0.0043 | 0.0060 | 0.0081 | 0.0116 | 0.0151 | 75% |
| Ca–Cl | 2.710 | 1 | 0.0037 | 0.0042 | 0.0058 | 0.0078 | 0.0112 | 0.0146 | 74% |
| Ca–Cl | 2.710 | 1 | 0.0039 | 0.0043 | 0.0060 | 0.0082 | 0.0117 | 0.0153 | 78% |
| Ca–Cl | 2.710 | 1 | 0.0038 | 0.0042 | 0.0059 | 0.0080 | 0.0114 | 0.0149 | 76% |
| Ca–Cl | 2.711 | 1 | 0.0038 | 0.0043 | 0.0060 | 0.0081 | 0.0116 | 0.0152 | 74% |
| Ca–Cl | 2.713 | 1 | 0.0038 | 0.0043 | 0.0060 | 0.0081 | 0.0116 | 0.0151 | 74% |
| Ca–Cl | 2.714 | 1 | 0.0038 | 0.0043 | 0.0060 | 0.0081 | 0.0116 | 0.0152 | 73% |
| Ca–Cl | 2.714 | 1 | 0.0041 | 0.0046 | 0.0065 | 0.0089 | 0.0127 | 0.0167 | 77% |
| Ca–Cl | 2.716 | 1 | 0.0041 | 0.0046 | 0.0065 | 0.0089 | 0.0127 | 0.0167 | 77% |
| Ca–Cl | 2.716 | 1 | 0.0039 | 0.0044 | 0.0061 | 0.0084 | 0.0120 | 0.0157 | 78% |
| Ca–Cl | 2.717 | 1 | 0.0039 | 0.0044 | 0.0062 | 0.0084 | 0.0120 | 0.0158 | 78% |
| Ca–Cl | 2.720 | 1 | 0.0040 | 0.0045 | 0.0065 | 0.0089 | 0.0127 | 0.0167 | 78% |
| Ca–Cl | 2.720 | 1 | 0.0043 | 0.0049 | 0.0071 | 0.0097 | 0.0140 | 0.0184 | 80% |
| Ca–Cl | 2.721 | 1 | 0.0039 | 0.0045 | 0.0064 | 0.0087 | 0.0125 | 0.0164 | 75% |
| Ca–Cl | 2.722 | 1 | 0.0040 | 0.0045 | 0.0064 | 0.0087 | 0.0125 | 0.0164 | 77% |
| Ca–Cl | 2.722 | 1 | 0.0040 | 0.0045 | 0.0064 | 0.0087 | 0.0125 | 0.0164 | 77% |
| Ca–Cl | 2.724 | 1 | 0.0040 | 0.0045 | 0.0063 | 0.0086 | 0.0124 | 0.0162 | 77% |
| Ca–Cl | 2.726 | 1 | 0.0039 | 0.0044 | 0.0062 | 0.0085 | 0.0121 | 0.0159 | 72% |
| Ca–Cl | 2.726 | 1 | 0.0039 | 0.0044 | 0.0062 | 0.0085 | 0.0121 | 0.0159 | 73% |
| Ca–Cl | 2.727 | 1 | 0.0039 | 0.0044 | 0.0063 | 0.0086 | 0.0123 | 0.0161 | 73% |
| Ca–Cl | 2.729 | 1 | 0.0041 | 0.0047 | 0.0067 | 0.0092 | 0.0133 | 0.0174 | 74% |
| Ca–Cl | 2.732 | 1 | 0.0039 | 0.0045 | 0.0063 | 0.0087 | 0.0125 | 0.0163 | 72% |
| Ca–Cl | 2.737 | 1 | 0.0040 | 0.0046 | 0.0066 | 0.0090 | 0.0129 | 0.0170 | 75% |
| Ca–Cl | 2.740 | 1 | 0.0041 | 0.0046 | 0.0067 | 0.0091 | 0.0131 | 0.0172 | 73% |
| Ca–Cl | 2.740 | 1 | 0.0041 | 0.0046 | 0.0066 | 0.0091 | 0.0130 | 0.0171 | 76% |
| Ca–Cl | 2.740 | 1 | 0.0041 | 0.0046 | 0.0066 | 0.0091 | 0.0130 | 0.0171 | 72% |
| Ca–Cl | 2.742 | 1 | 0.0041 | 0.0046 | 0.0067 | 0.0091 | 0.0131 | 0.0172 | 72% |
| Ca–Cl | 2.742 | 1 | 0.0040 | 0.0046 | 0.0067 | 0.0091 | 0.0131 | 0.0172 | 72% |
| Ca–Cl | 2.742 | 1 | 0.0041 | 0.0046 | 0.0067 | 0.0092 | 0.0132 | 0.0173 | 72% |
| Ca–Cl | 2.743 | 1 | 0.0041 | 0.0046 | 0.0066 | 0.0091 | 0.0131 | 0.0172 | 72% |
| Ca–Cl | 2.743 | 1 | 0.0041 | 0.0046 | 0.0066 | 0.0091 | 0.0131 | 0.0172 | 72% |
| Ca–Cl | 2.744 | 1 | 0.0041 | 0.0047 | 0.0067 | 0.0093 | 0.0133 | 0.0175 | 72% |
| Ca–Cl | 2.745 | 1 | 0.0041 | 0.0047 | 0.0067 | 0.0092 | 0.0132 | 0.0173 | 72% |
| Ca–Cl | 2.746 | 1 | 0.0041 | 0.0047 | 0.0067 | 0.0093 | 0.0133 | 0.0175 | 71% |
| Ca–Cl | 2.748 | 1 | 0.0041 | 0.0047 | 0.0068 | 0.0093 | 0.0134 | 0.0176 | 74% |
| Ca–Cl | 2.748 | 1 | 0.0041 | 0.0048 | 0.0069 | 0.0095 | 0.0136 | 0.0179 | 72% |
| Ca–Cl | 2.749 | 1 | 0.0041 | 0.0047 | 0.0067 | 0.0093 | 0.0133 | 0.0175 | 72% |
| Ca–Cl | 2.750 | 1 | 0.0041 | 0.0047 | 0.0068 | 0.0093 | 0.0134 | 0.0175 | 72% |
| Ca–Cl | 2.754 | 1 | 0.0042 | 0.0049 | 0.0072 | 0.0099 | 0.0143 | 0.0188 | 77% |
| Ca–Cl | 2.755 | 1 | 0.0042 | 0.0049 | 0.0071 | 0.0098 | 0.0141 | 0.0185 | 75% |
| Ca–Cl | 2.756 | 1 | 0.0042 | 0.0049 | 0.0071 | 0.0099 | 0.0142 | 0.0187 | 73% |
| Ca–Cl | 2.759 | 1 | 0.0042 | 0.0048 | 0.0070 | 0.0097 | 0.0139 | 0.0183 | 70% |
| Ca–Cl | 2.760 | 1 | 0.0042 | 0.0048 | 0.0070 | 0.0097 | 0.0140 | 0.0184 | 70% |
| Ca–Cl | 2.762 | 1 | 0.0042 | 0.0049 | 0.0071 | 0.0098 | 0.0141 | 0.0186 | 70% |
| Ca–Cl | 2.763 | 1 | 0.0043 | 0.0050 | 0.0074 | 0.0103 | 0.0148 | 0.0195 | 73% |
| Ca–Cl | 2.763 | 1 | 0.0043 | 0.0049 | 0.0072 | 0.0100 | 0.0144 | 0.0189 | 73% |
| Ca–Cl | 2.770 | 1 | 0.0043 | 0.0050 | 0.0073 | 0.0101 | 0.0146 | 0.0191 | 70% |
| Ca–Cl | 2.773 | 1 | 0.0044 | 0.0052 | 0.0076 | 0.0106 | 0.0153 | 0.0202 | 73% |
| Ca–Cl | 2.775 | 1 | 0.0045 | 0.0052 | 0.0077 | 0.0107 | 0.0154 | 0.0203 | 73% |
| Ag–Cl | 2.482 | 1 | 0.0029 | 0.0034 | 0.0050 | 0.0070 | 0.0100 | 0.0132 | 86% |
| Ag–Cl | 2.536 | 1 | 0.0036 | 0.0049 | 0.0078 | 0.0110 | 0.0162 | 0.0213 | 81% |
| Ag–Cl | 2.541 | 1 | 0.0035 | 0.0043 | 0.0067 | 0.0094 | 0.0137 | 0.0181 | 83% |
| Ag–Cl | 2.611 | 1 | 0.0042 | 0.0066 | 0.0112 | 0.0162 | 0.0239 | 0.0317 | 77% |
| Ag–Cl | 2.647 | 1 | 0.0044 | 0.0065 | 0.0109 | 0.0158 | 0.0232 | 0.0308 | 73% |
| Ag–Cl | 2.655 | 1 | 0.0045 | 0.0071 | 0.0122 | 0.0177 | 0.0261 | 0.0346 | 77% |
| Ag–Cl | 2.661 | 1 | 0.0045 | 0.0066 | 0.0112 | 0.0162 | 0.0240 | 0.0317 | 75% |
| Ag–Cl | 2.703 | 1 | 0.0050 | 0.0092 | 0.0164 | 0.0240 | 0.0355 | 0.0472 | 65% |
| Ag–Cl | 2.727 | 1 | 0.0054 | 0.0103 | 0.0186 | 0.0273 | 0.0406 | 0.0539 | 60% |
| Ag–Cl | 2.742 | 1 | 0.0061 | 0.0120 | 0.0220 | 0.0324 | 0.0481 | 0.0640 | 49% |
| Ag–Cl | 2.811 | 1 | 0.0074 | 0.0174 | 0.0328 | 0.0485 | 0.0724 | 0.0963 | 69% |
| Ag–Cl | 2.867 | 1 | 0.0087 | 0.0212 | 0.0403 | 0.0598 | 0.0893 | 0.1189 | 32% |
| Ag–Cl | 2.932 | 1 | 0.0076 | 0.0171 | 0.0320 | 0.0474 | 0.0707 | 0.0941 | 37% |
| Hg–Cl | 2.633 | 1 | 0.0034 | 0.0048 | 0.0078 | 0.0112 | 0.0165 | 0.0218 | 77% |
| Hg–Cl | 2.715 | 1 | 0.0042 | 0.0069 | 0.0120 | 0.0175 | 0.0259 | 0.0343 | 69% |
| Hg–Cl | 2.760 | 1 | 0.0043 | 0.0076 | 0.0134 | 0.0195 | 0.0289 | 0.0384 | 67% |
| Hg–Cl | 3.317 | 1 | 0.0057 | 0.0124 | 0.0231 | 0.0341 | 0.0507 | 0.0675 | 41% |
| Hg–Cl | 3.363 | 1 | 0.0068 | 0.0162 | 0.0305 | 0.0452 | 0.0675 | 0.0898 | 36% |
| K–Hg | 3.594 | 1 | 0.0056 | 0.0114 | 0.0211 | 0.0312 | 0.0465 | 0.0618 | 49% |
| K–Hg | 4.196 | 1 | 0.0071 | 0.0172 | 0.0326 | 0.0484 | 0.0723 | 0.0963 | 24% |
| K–Hg | 4.529 | 1 | 0.0068 | 0.0158 | 0.0299 | 0.0443 | 0.0661 | 0.0879 | 33% |
| Ag–Hg | 2.833 | 1 | 0.0029 | 0.0060 | 0.0111 | 0.0165 | 0.0245 | 0.0327 | 73% |
| Ag–Hg | 2.852 | 1 | 0.0031 | 0.0065 | 0.0122 | 0.0180 | 0.0269 | 0.0357 | 69% |

Where a shell is narrow, a measurement sees its thermal σ² and the static variance of its lengths added together. By kind, and split at any gap of over 0.2 Å, these are:

| Pair | Contacts in the primitive cell | Mean length (Å) | Static variance (Å²) | Thermal σ² at 20 K (Å²) | At 300 K | Range of lengths (Å) | Range of σ² at 300 K |
| --- | --- | --- | --- | --- | --- | --- | --- |
| Na–Cl | 10 | 2.707 | 0.0028 | 0.0064 | 0.0166 | 2.617 to 2.799 | 0.0132 to 0.0221 |
| K–Na from 3.79 Å | 2 | 3.805 | 0.0004 | 0.0086 | 0.0348 | 3.786 to 3.824 | 0.0327 to 0.0370 |
| K–Na from 4.05 Å | 2 | 4.053 | 0.0000 | 0.0089 | 0.0384 | 4.047 to 4.058 | 0.0366 to 0.0402 |
| K–Na from 4.28 Å | 1 | 4.278 | 0.0000 | 0.0107 | 0.0532 | 4.278 to 4.278 | 0.0532 to 0.0532 |
| K–Na from 4.57 Å | 1 | 4.573 | 0.0000 | 0.0104 | 0.0513 | 4.573 to 4.573 | 0.0513 to 0.0513 |
| K–Cl | 14 | 3.227 | 0.0210 | 0.0083 | 0.0393 | 3.082 to 3.569 | 0.0188 to 0.1008 |
| Ca–Cl | 60 | 2.731 | 0.0005 | 0.0040 | 0.0089 | 2.683 to 2.775 | 0.0076 to 0.0107 |
| Ag–Cl | 13 | 2.686 | 0.0160 | 0.0052 | 0.0256 | 2.482 to 2.932 | 0.0070 to 0.0598 |
| Hg–Cl from 2.63 Å | 3 | 2.703 | 0.0028 | 0.0040 | 0.0161 | 2.633 to 2.760 | 0.0112 to 0.0195 |
| Hg–Cl from 3.32 Å | 2 | 3.340 | 0.0005 | 0.0063 | 0.0397 | 3.317 to 3.363 | 0.0341 to 0.0452 |
| K–Hg from 3.59 Å | 1 | 3.594 | 0.0000 | 0.0056 | 0.0312 | 3.594 to 3.594 | 0.0312 to 0.0312 |
| K–Hg from 4.20 Å | 1 | 4.196 | 0.0000 | 0.0071 | 0.0484 | 4.196 to 4.196 | 0.0484 to 0.0484 |
| K–Hg from 4.53 Å | 1 | 4.529 | 0.0000 | 0.0068 | 0.0443 | 4.529 to 4.529 | 0.0443 to 0.0443 |
| Ag–Hg | 2 | 2.843 | 0.0001 | 0.0030 | 0.0172 | 2.833 to 2.852 | 0.0165 to 0.0180 |

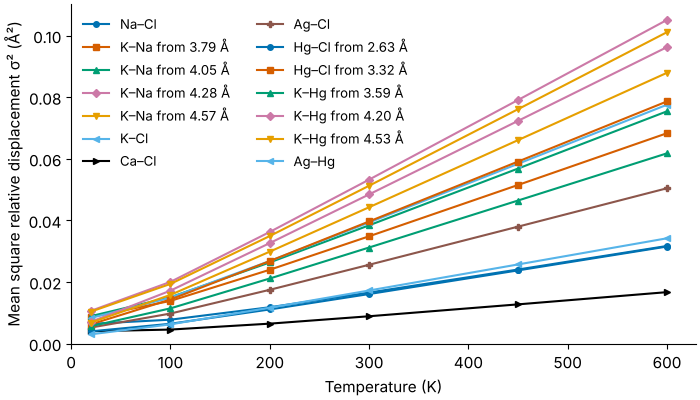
The mean σ² of each kind of near contact in ordering F2-1. A stiff bond has a small value that rises slowly.

#### Pair distribution

Every pair within 13.5 Å adds a Gaussian of variance σ² at its distance. With ρᵢⱼ(r) the pairs of two elements per Å and per atom, each counted from both of its atoms, ρ the atoms per Å³ and w an element's weight, G(r) = Σ wᵢ·wⱼ·ρᵢⱼ(r)/(⟨w⟩²·r) − 4πr·ρ. Here ρ = 1/26.556. For X-rays w is taken as the atomic number, and for neutrons it is the natural element's scattering length in pymatgen's table. At 300 K, in 1/Å²:

| r (Å) | X-rays | neutrons |
| --- | --- | --- |
| 1.20 | −0.57 | −0.57 |
| 1.30 | −0.62 | −0.62 |
| 1.40 | −0.66 | −0.66 |
| 1.50 | −0.71 | −0.71 |
| 1.60 | −0.76 | −0.76 |
| 1.70 | −0.80 | −0.80 |
| 1.80 | −0.85 | −0.85 |
| 1.90 | −0.90 | −0.90 |
| 2.00 | −0.95 | −0.95 |
| 2.10 | −0.99 | −0.99 |
| 2.20 | −1.03 | −1.04 |
| 2.30 | −1.02 | −1.05 |
| 2.40 | −0.74 | −0.92 |
| 2.50 | 0.02 | −0.43 |
| 2.60 | 1.66 | 0.91 |
| 2.70 | 3.60 | 2.52 |
| 2.80 | 2.77 | 1.61 |
| 2.90 | 0.65 | −0.26 |
| 3.00 | −0.42 | −0.96 |
| 3.10 | −0.76 | −1.08 |
| 3.20 | −0.84 | −1.09 |
| 3.30 | −0.82 | −0.99 |
| 3.40 | −0.64 | −0.56 |
| 3.50 | −0.28 | 0.25 |
| 3.60 | 0.13 | 1.12 |
| 3.70 | 0.47 | 1.76 |
| 3.80 | 0.69 | 2.10 |
| 3.90 | 0.77 | 2.08 |
| 4.00 | 0.72 | 1.72 |
| 4.10 | 0.59 | 1.17 |
| 4.20 | 0.32 | 0.50 |
| 4.30 | −0.01 | −0.15 |
| 4.40 | −0.26 | −0.63 |
| 4.50 | −0.36 | −0.90 |
| 4.60 | −0.35 | −0.99 |
| 4.70 | −0.18 | −0.94 |
| 4.80 | 0.16 | −0.77 |
| 4.90 | 0.44 | −0.61 |
| 5.00 | 0.37 | −0.61 |
| 5.10 | 0.08 | −0.69 |
| 5.20 | −0.06 | −0.59 |
| 5.30 | 0.07 | −0.12 |
| 5.40 | 0.22 | 0.39 |
| 5.50 | 0.03 | 0.22 |
| 5.60 | −0.37 | −0.43 |
| 5.70 | −0.60 | −0.83 |
| 5.80 | −0.55 | −0.85 |
| 5.90 | −0.32 | −0.66 |
| 6.00 | 0.05 | −0.35 |
| 6.10 | 0.48 | 0.07 |
| 6.20 | 0.83 | 0.47 |
| 6.30 | 0.94 | 0.71 |
| 6.40 | 0.83 | 0.80 |
| 6.50 | 0.62 | 0.82 |
| 6.60 | 0.39 | 0.81 |
| 6.70 | 0.16 | 0.74 |
| 6.80 | −0.09 | 0.54 |
| 6.90 | −0.37 | 0.22 |
| 7.00 | −0.58 | −0.11 |
| 7.10 | −0.60 | −0.27 |
| 7.20 | −0.37 | −0.13 |
| 7.30 | 0.11 | 0.30 |
| 7.40 | 0.68 | 0.80 |
| 7.50 | 1.04 | 1.04 |
| 7.60 | 0.97 | 0.86 |
| 7.70 | 0.58 | 0.40 |
| 7.80 | 0.12 | −0.09 |
| 7.90 | −0.24 | −0.47 |
| 8.00 | −0.41 | −0.70 |

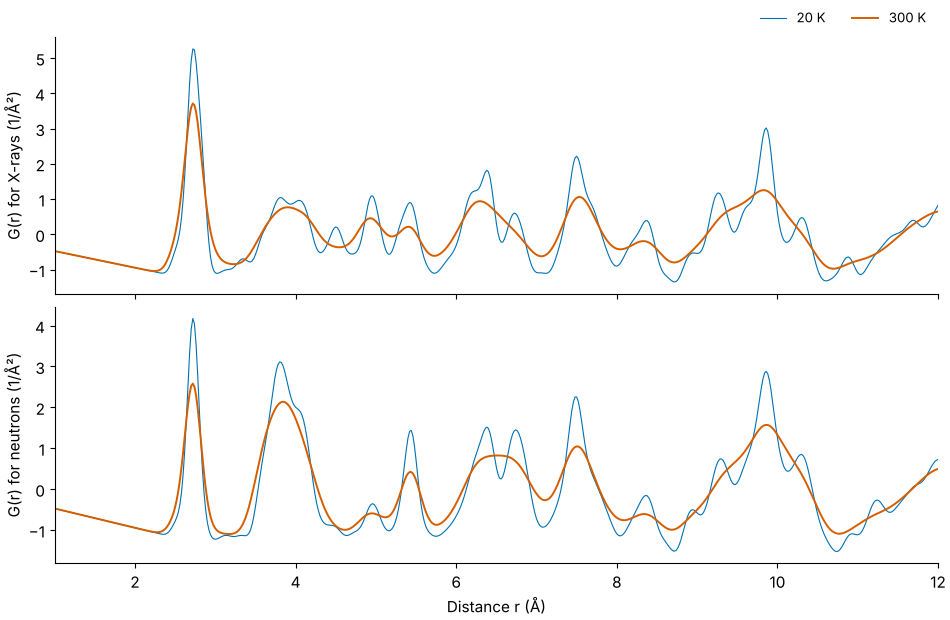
The reduced pair distribution function of ordering F2-1 at 20 and 300 K, weighted for X-rays and for neutrons. The peaks' widths come from harmonic vibration alone, with no instrument's blur.

#### Kinetic energies and isotopes

An atom's kinetic energy K is half of its share of every mode's energy, and its mean force constant is its mass times its mean square angular frequency. K exceeds the classical 3kT/2 by an amount that, when hot, goes as the force constant over the mass, so among one element's sites the stiffest draws the heavy isotopes most. Modes too soft to count elsewhere are given their classical energy here. For a nominal isotope one unit heavier than the element's mean mass m, whether or not it has one, ln β = (K/kT − 3/2)/(m + 1), to first order in the mass. For the first site below at 300 K that is (41.053/25.852 − 1.5)/(22.99 + 1) = 3.67×10⁻³. Between two phases at equilibrium the difference of their 1000 ln β is the vibrational part of the fractionation, per thousand. In the heaviest elements the nucleus's size matters more.

| Element | Atoms | Nearest neighbour (Å) | K at 20 K (meV) | K at 300 K | K at 600 K | Force constant (N/m) | 1000 ln β at 300 K | At 600 K |
| --- | --- | --- | --- | --- | --- | --- | --- | --- |
| Na | 1 | 2.648 | 15.426 | 41.053 | 78.707 | 42 | 3.67 | 0.93 |
| Na | 1 | 2.617 | 16.002 | 41.207 | 78.786 | 45 | 3.92 | 0.99 |
| Cl | 1 | 2.536 | 13.531 | 40.530 | 78.440 | 50 | 1.86 | 0.47 |
| Cl | 1 | 2.633 | 12.359 | 40.270 | 78.308 | 42 | 1.58 | 0.40 |
| Cl | 1 | 2.611 | 11.678 | 40.207 | 78.278 | 41 | 1.52 | 0.38 |
| Cl | 1 | 2.648 | 11.080 | 40.020 | 78.182 | 35 | 1.32 | 0.33 |
| Cl | 1 | 2.713 | 13.895 | 40.765 | 78.563 | 57 | 2.11 | 0.53 |
| Cl | 1 | 2.714 | 13.876 | 40.759 | 78.560 | 57 | 2.10 | 0.53 |
| Cl | 1 | 2.722 | 13.962 | 40.796 | 78.578 | 58 | 2.14 | 0.54 |
| Cl | 1 | 2.722 | 13.968 | 40.800 | 78.580 | 58 | 2.15 | 0.54 |
| Cl | 1 | 2.666 | 13.370 | 40.554 | 78.454 | 51 | 1.89 | 0.48 |
| Cl | 1 | 2.679 | 13.592 | 40.602 | 78.478 | 52 | 1.94 | 0.49 |
| Cl | 1 | 2.482 | 15.093 | 41.075 | 78.720 | 66 | 2.44 | 0.62 |
| Cl | 1 | 2.720 | 12.684 | 40.369 | 78.359 | 45 | 1.69 | 0.43 |
| Cl | 1 | 2.707 | 14.058 | 40.900 | 78.632 | 61 | 2.25 | 0.57 |
| Cl | 1 | 2.707 | 14.079 | 40.906 | 78.636 | 61 | 2.26 | 0.57 |
| Cl | 1 | 2.711 | 13.823 | 40.786 | 78.574 | 57 | 2.13 | 0.54 |
| Cl | 1 | 2.699 | 13.943 | 40.830 | 78.597 | 59 | 2.18 | 0.55 |
| Cl | 1 | 2.706 | 14.026 | 40.844 | 78.604 | 59 | 2.19 | 0.56 |
| Cl | 1 | 2.705 | 14.020 | 40.841 | 78.602 | 59 | 2.19 | 0.55 |
| Cl | 1 | 2.707 | 14.166 | 40.860 | 78.611 | 60 | 2.21 | 0.56 |
| Cl | 1 | 2.708 | 14.168 | 40.860 | 78.612 | 60 | 2.21 | 0.56 |
| Cl | 1 | 2.710 | 13.550 | 40.767 | 78.565 | 57 | 2.11 | 0.54 |
| Cl | 1 | 2.703 | 13.605 | 40.791 | 78.577 | 58 | 2.14 | 0.54 |
| Cl | 1 | 2.710 | 13.735 | 40.778 | 78.569 | 57 | 2.12 | 0.54 |
| Cl | 1 | 2.710 | 14.008 | 40.873 | 78.619 | 60 | 2.22 | 0.56 |
| Cl | 1 | 2.655 | 14.600 | 40.933 | 78.649 | 62 | 2.29 | 0.58 |
| Cl | 1 | 2.647 | 13.779 | 40.728 | 78.543 | 56 | 2.07 | 0.52 |
| Cl | 1 | 2.706 | 14.388 | 40.838 | 78.599 | 59 | 2.19 | 0.55 |
| Cl | 1 | 2.707 | 14.316 | 40.817 | 78.588 | 58 | 2.16 | 0.55 |
| K | 1 | 3.093 | 9.686 | 39.670 | 78.004 | 28 | 0.86 | 0.22 |
| K | 1 | 3.082 | 10.061 | 39.753 | 78.046 | 30 | 0.94 | 0.24 |
| Ca | 1 | 2.699 | 17.554 | 41.802 | 79.093 | 98 | 2.85 | 0.72 |
| Ca | 1 | 2.710 | 17.436 | 41.759 | 79.071 | 97 | 2.81 | 0.71 |
| Ca | 1 | 2.707 | 17.651 | 41.834 | 79.110 | 99 | 2.88 | 0.73 |
| Ca | 1 | 2.707 | 17.591 | 41.813 | 79.099 | 99 | 2.86 | 0.73 |
| Ca | 1 | 2.709 | 17.921 | 41.925 | 79.156 | 102 | 2.96 | 0.75 |
| Ca | 1 | 2.703 | 18.020 | 41.962 | 79.176 | 104 | 3.00 | 0.76 |
| Ca | 1 | 2.702 | 17.401 | 41.750 | 79.066 | 96 | 2.80 | 0.71 |
| Ca | 1 | 2.683 | 17.462 | 41.756 | 79.069 | 97 | 2.80 | 0.71 |
| Ca | 1 | 2.706 | 17.315 | 41.722 | 79.052 | 96 | 2.77 | 0.70 |
| Ca | 1 | 2.705 | 17.326 | 41.726 | 79.054 | 96 | 2.78 | 0.71 |
| Ag | 1 | 2.482 | 6.535 | 39.367 | 77.854 | 51 | 0.21 | 0.05 |
| Ag | 1 | 2.541 | 7.062 | 39.358 | 77.848 | 50 | 0.21 | 0.05 |
| Ag | 1 | 2.647 | 6.071 | 39.161 | 77.749 | 33 | 0.14 | 0.03 |
| Hg | 1 | 2.633 | 5.689 | 39.128 | 77.732 | 56 | 0.07 | 0.02 |

### Ordering F2-98

The phonons are the learned potential's, from a supercell of 1702 atoms and a mesh of 12×10×4 wave vectors. Distances are those of its static structure, with no thermal expansion.

#### Near contacts

Each row is a set of contacts that symmetry makes equal, in the first shell of its two elements. Two elements are listed if their shortest distance is within 1.25 times the larger of their nearest-neighbour distances. A shell ends at the widest gap in their distances that begins within 1.35 times the shortest. σ² is in Å². The last column is the share of the two atoms' separate motion at 300 K that their moving together removes.

| Pair | Length (Å) | In the primitive cell | σ² at 20 K | σ² at 100 K | σ² at 200 K | σ² at 300 K | σ² at 450 K | σ² at 600 K | Correlation |
| --- | --- | --- | --- | --- | --- | --- | --- | --- | --- |
| Na–Cl | 2.594 | 1 | 0.0051 | 0.0057 | 0.0080 | 0.0108 | 0.0155 | 0.0203 | 77% |
| Na–Cl | 2.641 | 1 | 0.0054 | 0.0063 | 0.0090 | 0.0124 | 0.0178 | 0.0234 | 73% |
| Na–Cl | 2.671 | 1 | 0.0064 | 0.0077 | 0.0116 | 0.0163 | 0.0237 | 0.0312 | 85% |
| Na–Cl | 2.696 | 1 | 0.0062 | 0.0073 | 0.0109 | 0.0152 | 0.0220 | 0.0289 | 68% |
| Na–Cl | 2.709 | 1 | 0.0068 | 0.0084 | 0.0131 | 0.0185 | 0.0269 | 0.0356 | 80% |
| Na–Cl | 2.792 | 1 | 0.0075 | 0.0098 | 0.0157 | 0.0224 | 0.0328 | 0.0434 | 57% |
| Na–Cl | 2.793 | 1 | 0.0078 | 0.0103 | 0.0167 | 0.0239 | 0.0351 | 0.0464 | 63% |
| Na–Cl | 2.797 | 1 | 0.0079 | 0.0107 | 0.0175 | 0.0251 | 0.0368 | 0.0487 | 59% |
| Na–Cl | 2.802 | 1 | 0.0080 | 0.0109 | 0.0178 | 0.0256 | 0.0376 | 0.0497 | 61% |
| Na–Cl | 2.825 | 1 | 0.0088 | 0.0133 | 0.0228 | 0.0330 | 0.0487 | 0.0645 | 57% |
| K–Cl | 2.972 | 1 | 0.0050 | 0.0062 | 0.0096 | 0.0135 | 0.0196 | 0.0259 | 74% |
| K–Cl | 2.983 | 1 | 0.0053 | 0.0067 | 0.0106 | 0.0150 | 0.0219 | 0.0289 | 73% |
| K–Cl | 3.031 | 1 | 0.0058 | 0.0077 | 0.0124 | 0.0178 | 0.0261 | 0.0345 | 72% |
| K–Cl | 3.069 | 1 | 0.0061 | 0.0083 | 0.0137 | 0.0196 | 0.0289 | 0.0382 | 65% |
| K–Cl | 3.071 | 1 | 0.0060 | 0.0081 | 0.0133 | 0.0190 | 0.0279 | 0.0370 | 63% |
| K–Cl | 3.083 | 1 | 0.0064 | 0.0089 | 0.0148 | 0.0213 | 0.0314 | 0.0416 | 61% |
| K–Cl | 3.123 | 1 | 0.0070 | 0.0103 | 0.0175 | 0.0253 | 0.0374 | 0.0496 | 65% |
| K–Cl | 3.168 | 1 | 0.0076 | 0.0125 | 0.0220 | 0.0321 | 0.0476 | 0.0631 | 65% |
| K–Cl | 3.174 | 1 | 0.0073 | 0.0114 | 0.0198 | 0.0288 | 0.0426 | 0.0565 | 52% |
| K–Cl | 3.189 | 1 | 0.0071 | 0.0111 | 0.0193 | 0.0281 | 0.0415 | 0.0551 | 46% |
| K–Cl | 3.232 | 1 | 0.0079 | 0.0131 | 0.0231 | 0.0338 | 0.0502 | 0.0666 | 39% |
| K–Cl | 3.282 | 1 | 0.0091 | 0.0181 | 0.0331 | 0.0488 | 0.0726 | 0.0965 | 36% |
| K–Cl | 3.342 | 1 | 0.0091 | 0.0174 | 0.0317 | 0.0466 | 0.0693 | 0.0921 | 30% |
| K–Cl | 3.574 | 1 | 0.0149 | 0.0409 | 0.0786 | 0.1170 | 0.1749 | 0.2329 | −15% |
| Ca–Cl | 2.667 | 1 | 0.0035 | 0.0038 | 0.0052 | 0.0070 | 0.0099 | 0.0129 | 77% |
| Ca–Cl | 2.678 | 1 | 0.0037 | 0.0041 | 0.0057 | 0.0077 | 0.0110 | 0.0144 | 82% |
| Ca–Cl | 2.681 | 1 | 0.0038 | 0.0042 | 0.0059 | 0.0080 | 0.0114 | 0.0150 | 79% |
| Ca–Cl | 2.701 | 1 | 0.0038 | 0.0043 | 0.0061 | 0.0083 | 0.0119 | 0.0155 | 75% |
| Ca–Cl | 2.703 | 1 | 0.0038 | 0.0042 | 0.0059 | 0.0080 | 0.0114 | 0.0149 | 79% |
| Ca–Cl | 2.707 | 1 | 0.0038 | 0.0042 | 0.0059 | 0.0080 | 0.0114 | 0.0149 | 73% |
| Ca–Cl | 2.708 | 1 | 0.0038 | 0.0042 | 0.0059 | 0.0080 | 0.0115 | 0.0150 | 73% |
| Ca–Cl | 2.709 | 1 | 0.0038 | 0.0042 | 0.0059 | 0.0080 | 0.0115 | 0.0150 | 73% |
| Ca–Cl | 2.711 | 1 | 0.0039 | 0.0044 | 0.0061 | 0.0084 | 0.0120 | 0.0157 | 76% |
| Ca–Cl | 2.713 | 1 | 0.0038 | 0.0042 | 0.0059 | 0.0080 | 0.0115 | 0.0150 | 72% |
| Ca–Cl | 2.716 | 1 | 0.0039 | 0.0044 | 0.0061 | 0.0084 | 0.0120 | 0.0157 | 76% |
| Ca–Cl | 2.718 | 1 | 0.0039 | 0.0043 | 0.0060 | 0.0082 | 0.0117 | 0.0154 | 72% |
| Ca–Cl | 2.719 | 1 | 0.0038 | 0.0043 | 0.0060 | 0.0081 | 0.0116 | 0.0152 | 73% |
| Ca–Cl | 2.720 | 1 | 0.0039 | 0.0044 | 0.0061 | 0.0084 | 0.0120 | 0.0157 | 76% |
| Ca–Cl | 2.720 | 1 | 0.0039 | 0.0044 | 0.0062 | 0.0085 | 0.0122 | 0.0160 | 74% |
| Ca–Cl | 2.725 | 1 | 0.0039 | 0.0044 | 0.0062 | 0.0084 | 0.0121 | 0.0158 | 72% |
| Ca–Cl | 2.726 | 1 | 0.0040 | 0.0045 | 0.0064 | 0.0088 | 0.0126 | 0.0165 | 76% |
| Ca–Cl | 2.726 | 1 | 0.0041 | 0.0047 | 0.0067 | 0.0092 | 0.0132 | 0.0174 | 76% |
| Ca–Cl | 2.727 | 1 | 0.0039 | 0.0044 | 0.0062 | 0.0085 | 0.0122 | 0.0160 | 71% |
| Ca–Cl | 2.728 | 1 | 0.0042 | 0.0048 | 0.0069 | 0.0095 | 0.0136 | 0.0179 | 76% |
| Ca–Cl | 2.729 | 1 | 0.0040 | 0.0045 | 0.0064 | 0.0087 | 0.0125 | 0.0164 | 75% |
| Ca–Cl | 2.729 | 1 | 0.0040 | 0.0045 | 0.0063 | 0.0087 | 0.0124 | 0.0163 | 75% |
| Ca–Cl | 2.729 | 1 | 0.0040 | 0.0045 | 0.0064 | 0.0087 | 0.0125 | 0.0165 | 78% |
| Ca–Cl | 2.730 | 1 | 0.0040 | 0.0045 | 0.0064 | 0.0087 | 0.0125 | 0.0164 | 72% |
| Ca–Cl | 2.730 | 1 | 0.0040 | 0.0045 | 0.0063 | 0.0086 | 0.0123 | 0.0161 | 71% |
| Ca–Cl | 2.731 | 1 | 0.0040 | 0.0045 | 0.0063 | 0.0087 | 0.0124 | 0.0163 | 71% |
| Ca–Cl | 2.731 | 1 | 0.0041 | 0.0046 | 0.0066 | 0.0091 | 0.0130 | 0.0171 | 75% |
| Ca–Cl | 2.737 | 1 | 0.0041 | 0.0047 | 0.0067 | 0.0092 | 0.0133 | 0.0174 | 73% |
| Ca–Cl | 2.739 | 1 | 0.0040 | 0.0046 | 0.0065 | 0.0089 | 0.0128 | 0.0168 | 72% |
| Ca–Cl | 2.740 | 1 | 0.0041 | 0.0046 | 0.0066 | 0.0091 | 0.0130 | 0.0171 | 71% |
| Ca–Cl | 2.740 | 1 | 0.0041 | 0.0046 | 0.0066 | 0.0090 | 0.0130 | 0.0170 | 71% |
| Ca–Cl | 2.740 | 1 | 0.0040 | 0.0047 | 0.0067 | 0.0092 | 0.0132 | 0.0174 | 71% |
| Ca–Cl | 2.741 | 1 | 0.0043 | 0.0049 | 0.0071 | 0.0099 | 0.0142 | 0.0187 | 77% |
| Ca–Cl | 2.742 | 1 | 0.0040 | 0.0045 | 0.0065 | 0.0089 | 0.0127 | 0.0167 | 72% |
| Ca–Cl | 2.743 | 1 | 0.0040 | 0.0046 | 0.0066 | 0.0090 | 0.0130 | 0.0170 | 70% |
| Ca–Cl | 2.744 | 1 | 0.0041 | 0.0047 | 0.0067 | 0.0093 | 0.0133 | 0.0175 | 74% |
| Ca–Cl | 2.745 | 1 | 0.0041 | 0.0046 | 0.0066 | 0.0091 | 0.0131 | 0.0172 | 70% |
| Ca–Cl | 2.747 | 1 | 0.0042 | 0.0048 | 0.0070 | 0.0096 | 0.0138 | 0.0181 | 75% |
| Ca–Cl | 2.749 | 1 | 0.0041 | 0.0047 | 0.0068 | 0.0094 | 0.0135 | 0.0177 | 70% |
| Ca–Cl | 2.752 | 1 | 0.0042 | 0.0048 | 0.0069 | 0.0096 | 0.0138 | 0.0181 | 71% |
| Ca–Cl | 2.752 | 1 | 0.0041 | 0.0048 | 0.0069 | 0.0094 | 0.0136 | 0.0178 | 70% |
| Ca–Cl | 2.753 | 1 | 0.0043 | 0.0050 | 0.0072 | 0.0100 | 0.0144 | 0.0189 | 75% |
| Ca–Cl | 2.757 | 1 | 0.0043 | 0.0050 | 0.0073 | 0.0101 | 0.0145 | 0.0191 | 73% |
| Ca–Cl | 2.758 | 1 | 0.0042 | 0.0048 | 0.0070 | 0.0097 | 0.0139 | 0.0183 | 69% |
| Ca–Cl | 2.759 | 1 | 0.0043 | 0.0050 | 0.0072 | 0.0100 | 0.0144 | 0.0189 | 74% |
| Ca–Cl | 2.759 | 1 | 0.0044 | 0.0050 | 0.0074 | 0.0102 | 0.0148 | 0.0194 | 74% |
| Ca–Cl | 2.762 | 1 | 0.0041 | 0.0048 | 0.0070 | 0.0097 | 0.0139 | 0.0183 | 69% |
| Ca–Cl | 2.762 | 1 | 0.0042 | 0.0049 | 0.0071 | 0.0098 | 0.0142 | 0.0186 | 68% |
| Ca–Cl | 2.765 | 1 | 0.0043 | 0.0050 | 0.0074 | 0.0103 | 0.0148 | 0.0195 | 72% |
| Ca–Cl | 2.765 | 1 | 0.0044 | 0.0051 | 0.0075 | 0.0104 | 0.0150 | 0.0197 | 73% |
| Ca–Cl | 2.766 | 1 | 0.0044 | 0.0051 | 0.0075 | 0.0104 | 0.0151 | 0.0198 | 74% |
| Ca–Cl | 2.770 | 1 | 0.0045 | 0.0053 | 0.0080 | 0.0112 | 0.0162 | 0.0213 | 68% |
| Ca–Cl | 2.771 | 1 | 0.0043 | 0.0050 | 0.0073 | 0.0101 | 0.0146 | 0.0192 | 69% |
| Ca–Cl | 2.772 | 1 | 0.0043 | 0.0050 | 0.0073 | 0.0102 | 0.0147 | 0.0193 | 69% |
| Ca–Cl | 2.773 | 1 | 0.0044 | 0.0051 | 0.0074 | 0.0103 | 0.0149 | 0.0196 | 69% |
| Ca–Cl | 2.773 | 1 | 0.0044 | 0.0051 | 0.0075 | 0.0105 | 0.0151 | 0.0199 | 68% |
| Ca–Cl | 2.773 | 1 | 0.0043 | 0.0050 | 0.0074 | 0.0103 | 0.0148 | 0.0195 | 69% |
| Ca–Cl | 2.774 | 1 | 0.0044 | 0.0051 | 0.0074 | 0.0103 | 0.0149 | 0.0196 | 68% |
| Ca–Cl | 2.790 | 1 | 0.0046 | 0.0055 | 0.0082 | 0.0115 | 0.0167 | 0.0220 | 65% |
| Ca–Cl | 2.796 | 1 | 0.0045 | 0.0054 | 0.0081 | 0.0113 | 0.0164 | 0.0215 | 68% |
| Ag–Cl | 2.486 | 1 | 0.0030 | 0.0037 | 0.0054 | 0.0076 | 0.0109 | 0.0144 | 85% |
| Ag–Cl | 2.523 | 1 | 0.0035 | 0.0051 | 0.0082 | 0.0118 | 0.0173 | 0.0228 | 82% |
| Ag–Cl | 2.541 | 1 | 0.0035 | 0.0044 | 0.0069 | 0.0098 | 0.0142 | 0.0188 | 83% |
| Ag–Cl | 2.551 | 1 | 0.0034 | 0.0045 | 0.0070 | 0.0099 | 0.0145 | 0.0191 | 82% |
| Ag–Cl | 2.589 | 1 | 0.0042 | 0.0063 | 0.0106 | 0.0152 | 0.0224 | 0.0297 | 77% |
| Ag–Cl | 2.590 | 1 | 0.0039 | 0.0056 | 0.0091 | 0.0131 | 0.0193 | 0.0255 | 75% |
| Ag–Cl | 2.614 | 1 | 0.0043 | 0.0065 | 0.0109 | 0.0158 | 0.0232 | 0.0308 | 74% |
| Ag–Cl | 2.624 | 1 | 0.0043 | 0.0074 | 0.0128 | 0.0186 | 0.0275 | 0.0364 | 85% |
| Ag–Cl | 2.724 | 1 | 0.0047 | 0.0082 | 0.0144 | 0.0209 | 0.0310 | 0.0412 | 72% |
| Ag–Cl | 2.733 | 1 | 0.0054 | 0.0099 | 0.0176 | 0.0258 | 0.0383 | 0.0509 | 67% |
| Ag–Cl | 2.759 | 1 | 0.0060 | 0.0116 | 0.0212 | 0.0312 | 0.0464 | 0.0616 | 57% |
| Ag–Cl | 2.910 | 1 | 0.0107 | 0.0321 | 0.0621 | 0.0926 | 0.1385 | 0.1844 | 16% |
| Ag–Cl | 3.045 | 1 | 0.0085 | 0.0232 | 0.0444 | 0.0660 | 0.0986 | 0.1312 | 20% |
| Ag–Cl | 3.049 | 1 | 0.0086 | 0.0242 | 0.0463 | 0.0689 | 0.1029 | 0.1370 | 18% |
| Hg–Cl | 2.848 | 1 | 0.0057 | 0.0134 | 0.0250 | 0.0369 | 0.0550 | 0.0732 | 59% |
| Hg–Cl | 2.853 | 1 | 0.0047 | 0.0090 | 0.0162 | 0.0238 | 0.0353 | 0.0469 | 55% |
| Hg–Cl | 2.875 | 1 | 0.0061 | 0.0129 | 0.0238 | 0.0352 | 0.0525 | 0.0698 | 48% |
| Hg–Cl | 2.980 | 1 | 0.0066 | 0.0166 | 0.0314 | 0.0466 | 0.0696 | 0.0926 | 26% |
| Hg–Cl | 3.438 | 1 | 0.0081 | 0.0230 | 0.0441 | 0.0656 | 0.0980 | 0.1305 | 17% |
| Hg–Cl | 3.472 | 1 | 0.0085 | 0.0254 | 0.0489 | 0.0728 | 0.1088 | 0.1449 | 22% |
| Hg–Cl | 3.813 | 1 | 0.0106 | 0.0343 | 0.0667 | 0.0995 | 0.1489 | 0.1984 | −1% |
| K–Ag | 3.707 | 1 | 0.0067 | 0.0150 | 0.0281 | 0.0416 | 0.0620 | 0.0824 | 32% |
| K–Ag | 3.795 | 1 | 0.0078 | 0.0190 | 0.0359 | 0.0533 | 0.0796 | 0.1060 | 45% |
| K–Ag | 3.828 | 1 | 0.0077 | 0.0185 | 0.0349 | 0.0518 | 0.0773 | 0.1029 | 32% |
| K–Ag | 3.894 | 1 | 0.0092 | 0.0269 | 0.0518 | 0.0772 | 0.1154 | 0.1536 | 28% |
| K–Ag | 3.989 | 1 | 0.0078 | 0.0189 | 0.0357 | 0.0530 | 0.0791 | 0.1053 | 22% |
| K–Ag | 4.046 | 1 | 0.0076 | 0.0178 | 0.0335 | 0.0497 | 0.0741 | 0.0986 | 29% |
| K–Ag | 4.132 | 1 | 0.0100 | 0.0298 | 0.0575 | 0.0857 | 0.1282 | 0.1707 | 21% |
| K–Ag | 4.133 | 1 | 0.0083 | 0.0208 | 0.0396 | 0.0589 | 0.0879 | 0.1171 | 29% |
| K–Ag | 4.192 | 1 | 0.0083 | 0.0208 | 0.0396 | 0.0588 | 0.0878 | 0.1169 | 20% |
| K–Ag | 4.581 | 1 | 0.0090 | 0.0244 | 0.0468 | 0.0696 | 0.1040 | 0.1385 | 24% |
| K–Ag | 4.846 | 1 | 0.0089 | 0.0239 | 0.0457 | 0.0680 | 0.1016 | 0.1352 | 14% |
| K–Hg | 3.639 | 1 | 0.0063 | 0.0137 | 0.0256 | 0.0379 | 0.0565 | 0.0752 | 56% |
| K–Hg | 4.017 | 1 | 0.0069 | 0.0177 | 0.0337 | 0.0500 | 0.0747 | 0.0995 | 44% |
| Ag–Hg | 2.930 | 1 | 0.0051 | 0.0152 | 0.0296 | 0.0442 | 0.0661 | 0.0881 | 66% |
| Ag–Hg | 3.026 | 1 | 0.0055 | 0.0169 | 0.0329 | 0.0492 | 0.0736 | 0.0980 | 48% |
| Ag–Hg | 3.821 | 1 | 0.0069 | 0.0230 | 0.0452 | 0.0675 | 0.1011 | 0.1348 | 38% |

Where a shell is narrow, a measurement sees its thermal σ² and the static variance of its lengths added together. By kind, and split at any gap of over 0.2 Å, these are:

| Pair | Contacts in the primitive cell | Mean length (Å) | Static variance (Å²) | Thermal σ² at 20 K (Å²) | At 300 K | Range of lengths (Å) | Range of σ² at 300 K |
| --- | --- | --- | --- | --- | --- | --- | --- |
| Na–Cl | 10 | 2.732 | 0.0058 | 0.0070 | 0.0203 | 2.594 to 2.825 | 0.0108 to 0.0330 |
| K–Cl from 2.97 Å | 13 | 3.132 | 0.0116 | 0.0069 | 0.0269 | 2.972 to 3.342 | 0.0135 to 0.0488 |
| K–Cl from 3.57 Å | 1 | 3.574 | 0.0000 | 0.0149 | 0.1170 | 3.574 to 3.574 | 0.1170 to 0.1170 |
| Ca–Cl | 60 | 2.739 | 0.0007 | 0.0041 | 0.0092 | 2.667 to 2.796 | 0.0070 to 0.0115 |
| Ag–Cl | 14 | 2.696 | 0.0323 | 0.0053 | 0.0291 | 2.486 to 3.049 | 0.0076 to 0.0926 |
| Hg–Cl from 2.85 Å | 4 | 2.889 | 0.0029 | 0.0058 | 0.0356 | 2.848 to 2.980 | 0.0238 to 0.0466 |
| Hg–Cl from 3.44 Å | 2 | 3.455 | 0.0003 | 0.0083 | 0.0692 | 3.438 to 3.472 | 0.0656 to 0.0728 |
| Hg–Cl from 3.81 Å | 1 | 3.813 | 0.0000 | 0.0106 | 0.0995 | 3.813 to 3.813 | 0.0995 to 0.0995 |
| K–Ag from 3.71 Å | 9 | 3.968 | 0.0260 | 0.0082 | 0.0589 | 3.707 to 4.192 | 0.0416 to 0.0857 |
| K–Ag from 4.58 Å | 1 | 4.581 | 0.0000 | 0.0090 | 0.0696 | 4.581 to 4.581 | 0.0696 to 0.0696 |
| K–Ag from 4.85 Å | 1 | 4.846 | 0.0000 | 0.0089 | 0.0680 | 4.846 to 4.846 | 0.0680 to 0.0680 |
| K–Hg from 3.64 Å | 1 | 3.639 | 0.0000 | 0.0063 | 0.0379 | 3.639 to 3.639 | 0.0379 to 0.0379 |
| K–Hg from 4.02 Å | 1 | 4.017 | 0.0000 | 0.0069 | 0.0500 | 4.017 to 4.017 | 0.0500 to 0.0500 |
| Ag–Hg from 2.93 Å | 2 | 2.978 | 0.0023 | 0.0053 | 0.0467 | 2.930 to 3.026 | 0.0442 to 0.0492 |
| Ag–Hg from 3.82 Å | 1 | 3.821 | 0.0000 | 0.0069 | 0.0675 | 3.821 to 3.821 | 0.0675 to 0.0675 |

#### Pair distribution

Every pair within 13.5 Å adds a Gaussian of variance σ² at its distance. With ρᵢⱼ(r) the pairs of two elements per Å and per atom, each counted from both of its atoms, ρ the atoms per Å³ and w an element's weight, G(r) = Σ wᵢ·wⱼ·ρᵢⱼ(r)/(⟨w⟩²·r) − 4πr·ρ. Here ρ = 1/26.479. For X-rays w is taken as the atomic number, and for neutrons it is the natural element's scattering length in pymatgen's table. At 300 K, in 1/Å²:

| r (Å) | X-rays | neutrons |
| --- | --- | --- |
| 1.20 | −0.57 | −0.57 |
| 1.30 | −0.62 | −0.62 |
| 1.40 | −0.66 | −0.66 |
| 1.50 | −0.71 | −0.71 |
| 1.60 | −0.76 | −0.76 |
| 1.70 | −0.81 | −0.81 |
| 1.80 | −0.85 | −0.85 |
| 1.90 | −0.90 | −0.90 |
| 2.00 | −0.95 | −0.95 |
| 2.10 | −0.99 | −1.00 |
| 2.20 | −1.03 | −1.04 |
| 2.30 | −1.00 | −1.04 |
| 2.40 | −0.67 | −0.89 |
| 2.50 | 0.06 | −0.44 |
| 2.60 | 1.36 | 0.68 |
| 2.70 | 2.96 | 2.17 |
| 2.80 | 2.44 | 1.64 |
| 2.90 | 0.78 | 0.03 |
| 3.00 | 0.01 | −0.68 |
| 3.10 | −0.31 | −0.90 |
| 3.20 | −0.57 | −1.00 |
| 3.30 | −0.70 | −0.91 |
| 3.40 | −0.57 | −0.45 |
| 3.50 | −0.19 | 0.40 |
| 3.60 | 0.27 | 1.31 |
| 3.70 | 0.57 | 1.84 |
| 3.80 | 0.65 | 1.91 |
| 3.90 | 0.59 | 1.68 |
| 4.00 | 0.51 | 1.29 |
| 4.10 | 0.43 | 0.85 |
| 4.20 | 0.27 | 0.38 |
| 4.30 | 0.00 | −0.10 |
| 4.40 | −0.24 | −0.51 |
| 4.50 | −0.39 | −0.78 |
| 4.60 | −0.45 | −0.91 |
| 4.70 | −0.37 | −0.90 |
| 4.80 | −0.12 | −0.77 |
| 4.90 | 0.16 | −0.63 |
| 5.00 | 0.19 | −0.59 |
| 5.10 | −0.03 | −0.66 |
| 5.20 | −0.20 | −0.63 |
| 5.30 | −0.10 | −0.25 |
| 5.40 | 0.16 | 0.27 |
| 5.50 | 0.23 | 0.32 |
| 5.60 | 0.05 | −0.12 |
| 5.70 | −0.11 | −0.50 |
| 5.80 | −0.15 | −0.59 |
| 5.90 | −0.10 | −0.51 |
| 6.00 | 0.01 | −0.33 |
| 6.10 | 0.18 | −0.09 |
| 6.20 | 0.37 | 0.20 |
| 6.30 | 0.49 | 0.43 |
| 6.40 | 0.51 | 0.59 |
| 6.50 | 0.49 | 0.74 |
| 6.60 | 0.48 | 0.86 |
| 6.70 | 0.41 | 0.87 |
| 6.80 | 0.25 | 0.72 |
| 6.90 | 0.01 | 0.40 |
| 7.00 | −0.23 | 0.03 |
| 7.10 | −0.36 | −0.23 |
| 7.20 | −0.29 | −0.24 |
| 7.30 | −0.01 | 0.02 |
| 7.40 | 0.35 | 0.41 |
| 7.50 | 0.61 | 0.70 |
| 7.60 | 0.62 | 0.70 |
| 7.70 | 0.42 | 0.45 |
| 7.80 | 0.18 | 0.12 |
| 7.90 | 0.01 | −0.16 |
| 8.00 | −0.04 | −0.34 |

#### Kinetic energies and isotopes

An atom's kinetic energy K is half of its share of every mode's energy, and its mean force constant is its mass times its mean square angular frequency. K exceeds the classical 3kT/2 by an amount that, when hot, goes as the force constant over the mass, so among one element's sites the stiffest draws the heavy isotopes most. Modes too soft to count elsewhere are given their classical energy here. For a nominal isotope one unit heavier than the element's mean mass m, whether or not it has one, ln β = (K/kT − 3/2)/(m + 1), to first order in the mass. For the first site below at 300 K that is (40.647/25.852 − 1.5)/(22.99 + 1) = 3.01×10⁻³. Between two phases at equilibrium the difference of their 1000 ln β is the vibrational part of the fractionation, per thousand. In the heaviest elements the nucleus's size matters more.

| Element | Atoms | Nearest neighbour (Å) | K at 20 K (meV) | K at 300 K | K at 600 K | Force constant (N/m) | 1000 ln β at 300 K | At 600 K |
| --- | --- | --- | --- | --- | --- | --- | --- | --- |
| Na | 1 | 2.696 | 13.895 | 40.647 | 78.500 | 35 | 3.01 | 0.76 |
| Na | 1 | 2.594 | 15.494 | 41.205 | 78.787 | 45 | 3.91 | 0.99 |
| Cl | 1 | 2.551 | 14.254 | 40.804 | 78.581 | 58 | 2.15 | 0.54 |
| Cl | 1 | 2.486 | 14.091 | 40.748 | 78.553 | 56 | 2.09 | 0.53 |
| Cl | 1 | 2.614 | 12.952 | 40.406 | 78.377 | 46 | 1.73 | 0.44 |
| Cl | 1 | 2.523 | 13.213 | 40.557 | 78.455 | 51 | 1.89 | 0.48 |
| Cl | 1 | 2.713 | 13.818 | 40.772 | 78.567 | 57 | 2.12 | 0.54 |
| Cl | 1 | 2.740 | 13.490 | 40.651 | 78.504 | 54 | 1.99 | 0.50 |
| Cl | 1 | 2.731 | 13.796 | 40.718 | 78.538 | 55 | 2.06 | 0.52 |
| Cl | 1 | 2.745 | 13.695 | 40.689 | 78.523 | 55 | 2.03 | 0.51 |
| Cl | 1 | 2.594 | 14.111 | 40.767 | 78.563 | 57 | 2.11 | 0.53 |
| Cl | 1 | 2.590 | 13.114 | 40.478 | 78.414 | 48 | 1.80 | 0.46 |
| Cl | 1 | 2.541 | 13.794 | 40.657 | 78.506 | 54 | 1.99 | 0.50 |
| Cl | 1 | 2.624 | 14.066 | 40.795 | 78.577 | 58 | 2.14 | 0.54 |
| Cl | 1 | 2.703 | 14.150 | 40.920 | 78.643 | 61 | 2.27 | 0.58 |
| Cl | 1 | 2.730 | 13.673 | 40.736 | 78.548 | 56 | 2.08 | 0.53 |
| Cl | 1 | 2.709 | 13.816 | 40.812 | 78.587 | 58 | 2.16 | 0.55 |
| Cl | 1 | 2.708 | 13.947 | 40.849 | 78.606 | 59 | 2.20 | 0.56 |
| Cl | 1 | 2.729 | 13.897 | 40.791 | 78.576 | 58 | 2.14 | 0.54 |
| Cl | 1 | 2.718 | 13.942 | 40.806 | 78.584 | 58 | 2.15 | 0.55 |
| Cl | 1 | 2.716 | 13.983 | 40.816 | 78.589 | 58 | 2.16 | 0.55 |
| Cl | 1 | 2.726 | 13.980 | 40.813 | 78.587 | 58 | 2.16 | 0.55 |
| Cl | 1 | 2.740 | 13.263 | 40.662 | 78.510 | 54 | 2.00 | 0.51 |
| Cl | 1 | 2.729 | 13.381 | 40.695 | 78.527 | 55 | 2.03 | 0.52 |
| Cl | 1 | 2.731 | 13.199 | 40.619 | 78.488 | 53 | 1.95 | 0.49 |
| Cl | 1 | 2.719 | 13.609 | 40.812 | 78.588 | 58 | 2.16 | 0.55 |
| Cl | 1 | 2.667 | 14.299 | 40.869 | 78.616 | 60 | 2.22 | 0.56 |
| Cl | 1 | 2.711 | 13.684 | 40.662 | 78.510 | 54 | 2.00 | 0.51 |
| Cl | 1 | 2.701 | 13.548 | 40.621 | 78.489 | 53 | 1.96 | 0.49 |
| Cl | 1 | 2.641 | 13.736 | 40.641 | 78.498 | 53 | 1.98 | 0.50 |
| K | 1 | 2.983 | 11.072 | 39.981 | 78.162 | 38 | 1.16 | 0.29 |
| K | 1 | 2.972 | 10.965 | 39.955 | 78.148 | 37 | 1.14 | 0.29 |
| Ca | 1 | 2.708 | 17.549 | 41.791 | 79.087 | 98 | 2.84 | 0.72 |
| Ca | 1 | 2.709 | 17.283 | 41.692 | 79.036 | 95 | 2.74 | 0.70 |
| Ca | 1 | 2.713 | 17.447 | 41.757 | 79.070 | 97 | 2.81 | 0.71 |
| Ca | 1 | 2.707 | 17.265 | 41.695 | 79.038 | 95 | 2.75 | 0.70 |
| Ca | 1 | 2.681 | 17.534 | 41.810 | 79.097 | 98 | 2.86 | 0.73 |
| Ca | 1 | 2.701 | 17.061 | 41.607 | 78.992 | 92 | 2.66 | 0.68 |
| Ca | 1 | 2.678 | 17.868 | 41.902 | 79.145 | 102 | 2.94 | 0.75 |
| Ca | 1 | 2.667 | 17.567 | 41.801 | 79.093 | 98 | 2.85 | 0.72 |
| Ca | 1 | 2.727 | 16.897 | 41.571 | 78.974 | 91 | 2.63 | 0.67 |
| Ca | 1 | 2.718 | 17.019 | 41.614 | 78.996 | 92 | 2.67 | 0.68 |
| Ag | 1 | 2.541 | 6.625 | 39.292 | 77.815 | 44 | 0.18 | 0.05 |
| Ag | 1 | 2.589 | 6.020 | 39.219 | 77.778 | 38 | 0.16 | 0.04 |
| Ag | 1 | 2.486 | 7.198 | 39.450 | 77.895 | 58 | 0.24 | 0.06 |
| Hg | 1 | 2.848 | 4.735 | 38.993 | 77.664 | 34 | 0.04 | 0.01 |

### Limits

As a test, six supercells were drawn from the harmonic phonons' own distribution of displacements, with zero-point motion. This is the rms force that the harmonic constants miss in them, as a share of the whole, at the first of 100, 300 and 600 K where it passes 40%. The test's supercell is smaller than the phonons', and has harmonic constants of its own. A large share need not shift an element's mean frequency much.

| T (K) | All atoms of ordering F2-1 | Na | Cl | K | Ca | Ag | Hg |
| --- | --- | --- | --- | --- | --- | --- | --- |
| 300 | 37% | 39% | 36% | 48% | 31% | 57% | 52% |
| 600 | 61% | 55% | 57% | 68% | 42% | 87% | 77% |

| T (K) | All atoms of ordering F2-98 | K | Hg | Na | Ag | Ca | Cl |
| --- | --- | --- | --- | --- | --- | --- | --- |
| 100 | 24% | 26% | 51% | 27% | 44% | 21% | 22% |
| 300 | 46% | 40% | 82% | 41% | 75% | 31% | 38% |

The motion is harmonic, so the peaks are symmetric. These values have no error bar of their own. The potential has no spins, so magnetic order, its heat capacity and its coupling to the lattice are left out. In ordering F2-1 61% of the rms force at 600 K isn't harmonic, so its values at that temperature and above are rough. For Ag in ordering F2-1 57% of the rms force isn't harmonic at 300 K, so that element's motion is rough from there. In ordering F2-98 46% of the rms force at 300 K isn't harmonic, so its values at that temperature and above are rough. For Hg in ordering F2-98 51% of the rms force isn't harmonic at 100 K, so that element's motion is rough from there. No separate long-range electric term is added to the phonons, so the splitting of longitudinal from transverse optical modes is missing at Γ and rough near it. Neutrons are strongly absorbed by natural Hg, and that absorption is left out.
